# Simulated properties of Y12ZnSn4, polymorph S16

Y12ZnSn4 is treated as an alloy, with no charges. A structure search gave the polymorphs and their orderings their names. “The learned potential” is the interatomic potential of that search. These logs supplement a report on the compound, whose other calculations supply the inputs that aren't derived here.

S16, an ordered state, as relaxed in r²SCAN+rVV10 with no U, in fractional coordinates:
R3; a 9.212, b 9.212, c 19.765, α 90.0, β 90.0, γ 120.0
Y 9b 0.616 0.617 0.180
Y 9b 0.585 0.914 0.914
Y 3a 0.333 0.667 0.089
Y 3a 0.333 0.667 0.293
Y 3a 0.333 0.667 0.633
Y 9b 0.705 0.046 0.073
Zn 3a 0.333 0.667 0.481
Sn 9b 0.032 0.371 0.009
Sn 3a 0.333 0.667 0.807
Y has 10 to 14 neighbours at 2.95–4.03 Å (uncounted ones from 3.49); Zn has 7 neighbours at 2.95–3.19 Å; Sn has 10 neighbours at 3.13–3.61 Å.

A calculation below may use another cell or other axes, or relax the structure again.

## Thermal expansion and heat capacity of polymorph S16

The phonons here are calculated in the learned interatomic potential that was used for the structure search.

A harmonic crystal doesn't expand. A real one does because its frequencies change with strain, so that straining it can lower the phonons' free energy at the cost of some elastic energy. Two routes are taken. The first expands to first order about the static structure, which gives every direction. The second finds the least of the free energy over several volumes, which also gives the bulk modulus against temperature, but it keeps the static shape of the cell at each volume. Neither includes the change of frequency that the phonons' own amplitudes bring.

### Polymorph S16

The structure (R3, 17 atoms) was taken from DFT and relaxed again in the learned potential, since phonons need a structure at rest in the forces that are used. Its volume went from 28.482 to 28.057 Å³ per atom, a change of −1.5%, and the furthest that an atom moved within the cell was 0.059 Å. The conventional cell is then a = 9.157, b = 9.157 and c = 19.705 Å, with α = 90.0°, β = 90.0° and γ = 120.0°.

The force constants come from moving each of the 17 atoms of the primitive cell by ±0.02 Å along three axes, in a supercell of 1581 atoms whose shortest repeat is 37.3 Å. On a mesh of 10×10×10 wave vectors, which avoids Γ, the frequencies reach 5.58 THz and average 3.46 THz. The lowest is 0.19 THz, so none is imaginary.

The mesh's modes are spread as follows, per atom of the crystal. Each mode is divided among the elements by their shares of its kinetic energy.

| Frequency (THz) | All | Zn | Y | Sn |
| --- | --- | --- | --- | --- |
| 0.19 to 0.37 | 0.0011 | 0.0000 | 0.0007 | 0.0003 |
| 0.37 to 0.56 | 0.0036 | 0.0001 | 0.0024 | 0.0011 |
| 0.56 to 0.74 | 0.0044 | 0.0002 | 0.0029 | 0.0013 |
| 0.74 to 0.93 | 0.0099 | 0.0004 | 0.0065 | 0.0030 |
| 0.93 to 1.12 | 0.0194 | 0.0008 | 0.0128 | 0.0058 |
| 1.12 to 1.30 | 0.0419 | 0.0017 | 0.0286 | 0.0116 |
| 1.30 to 1.49 | 0.0435 | 0.0023 | 0.0297 | 0.0115 |
| 1.49 to 1.67 | 0.0754 | 0.0048 | 0.0521 | 0.0186 |
| 1.67 to 1.86 | 0.1245 | 0.0054 | 0.0853 | 0.0337 |
| 1.86 to 2.05 | 0.0995 | 0.0057 | 0.0688 | 0.0250 |
| 2.05 to 2.23 | 0.1156 | 0.0088 | 0.0755 | 0.0313 |
| 2.23 to 2.42 | 0.1238 | 0.0074 | 0.0801 | 0.0362 |
| 2.42 to 2.61 | 0.1532 | 0.0065 | 0.0895 | 0.0572 |
| 2.61 to 2.79 | 0.1255 | 0.0086 | 0.0712 | 0.0457 |
| 2.79 to 2.98 | 0.1613 | 0.0134 | 0.0924 | 0.0555 |
| 2.98 to 3.16 | 0.1591 | 0.0092 | 0.0960 | 0.0538 |
| 3.16 to 3.35 | 0.1544 | 0.0052 | 0.1079 | 0.0413 |
| 3.35 to 3.54 | 0.1467 | 0.0057 | 0.1060 | 0.0350 |
| 3.54 to 3.72 | 0.1526 | 0.0055 | 0.1139 | 0.0332 |
| 3.72 to 3.91 | 0.1254 | 0.0055 | 0.0949 | 0.0250 |
| 3.91 to 4.09 | 0.1565 | 0.0061 | 0.1126 | 0.0378 |
| 4.09 to 4.28 | 0.1496 | 0.0066 | 0.1072 | 0.0358 |
| 4.28 to 4.47 | 0.1429 | 0.0093 | 0.1016 | 0.0320 |
| 4.47 to 4.65 | 0.1180 | 0.0110 | 0.0844 | 0.0226 |
| 4.65 to 4.84 | 0.1194 | 0.0135 | 0.0905 | 0.0154 |
| 4.84 to 5.02 | 0.1009 | 0.0070 | 0.0824 | 0.0115 |
| 5.02 to 5.21 | 0.1132 | 0.0118 | 0.0918 | 0.0095 |
| 5.21 to 5.40 | 0.1353 | 0.0109 | 0.1156 | 0.0089 |
| 5.40 to 5.58 | 0.1234 | 0.0029 | 0.1141 | 0.0064 |

#### Heat capacity and entropy

With x = hν/kT, a mode adds k·x²eˣ/(eˣ − 1)² to the heat capacity, k[x/(eˣ − 1) − ln(1 − e⁻ˣ)] to the entropy, and hν/2 + kT ln(1 − e⁻ˣ) to the free energy. These are averaged over the mesh, and given per atom. The mean square frequency is 13.41 THz², which corresponds to a Debye temperature of (h/k)·√(5⟨ν²⟩/3) = 227 K.

| T (K) | Free energy (meV) | Energy (meV) | Entropy (k) | Cv (k) | Cv (J/(g K)) |
| --- | --- | --- | --- | --- | --- |
| 0 | 21.48 | 21.48 | 0.0000 | 0.0000 | 0.0000 |
| 30 | 21.32 | 21.92 | 0.2308 | 0.5927 | 0.0521 |
| 40 | 21.03 | 22.61 | 0.4571 | 0.9979 | 0.0878 |
| 50 | 20.52 | 23.63 | 0.7203 | 1.3653 | 0.1201 |
| 75 | 18.23 | 27.33 | 1.4085 | 2.0107 | 0.1768 |
| 100 | 14.50 | 32.08 | 2.0405 | 2.3651 | 0.2080 |
| 125 | 9.50 | 37.41 | 2.5918 | 2.5656 | 0.2257 |
| 150 | 3.38 | 43.08 | 3.0711 | 2.6867 | 0.2363 |
| 200 | −11.63 | 54.97 | 3.8643 | 2.8168 | 0.2477 |
| 250 | −29.69 | 67.26 | 4.5004 | 2.8805 | 0.2533 |
| 300 | −50.25 | 79.76 | 5.0290 | 2.9162 | 0.2565 |
| 350 | −72.92 | 92.37 | 5.4803 | 2.9380 | 0.2584 |
| 400 | −97.40 | 105.06 | 5.8737 | 2.9524 | 0.2597 |
| 450 | −123.47 | 117.81 | 6.2220 | 2.9623 | 0.2605 |
| 500 | −150.96 | 130.59 | 6.5345 | 2.9694 | 0.2612 |
| 600 | −209.68 | 156.22 | 7.0768 | 2.9787 | 0.2620 |
| 700 | −272.69 | 181.91 | 7.5364 | 2.9843 | 0.2625 |
| 800 | −339.39 | 207.65 | 7.9351 | 2.9880 | 0.2628 |
| 900 | −409.32 | 233.41 | 8.2872 | 2.9905 | 0.2630 |
| 1000 | −482.11 | 259.18 | 8.6024 | 2.9923 | 0.2632 |

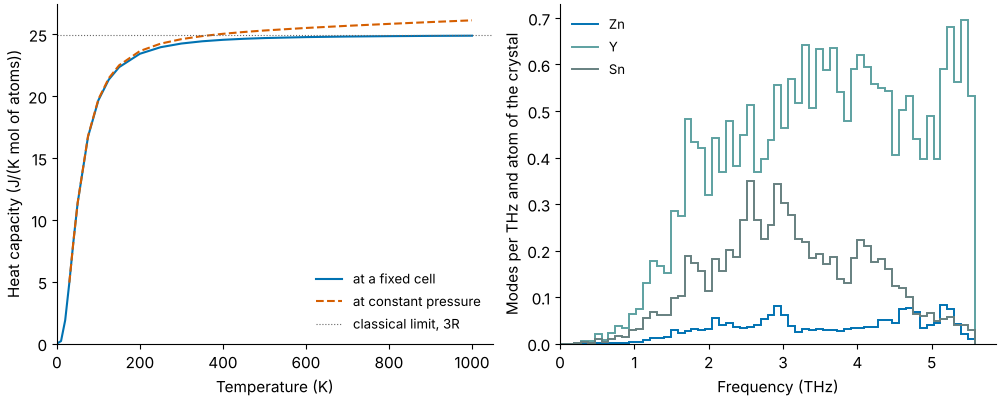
The lattice's heat capacity in S16 (left), and the density of the phonons from which it comes, divided among the elements by their shares of each mode's kinetic energy (right).

#### Stiffness

The cell was strained by ±0.6% in each of the six Voigt directions, with shears as engineering strains, and its atoms were relaxed each time. x, y and z are the Cartesian axes in which the conventional cell's unit vectors are a = (1.000, 0.000, 0.000), b = (−0.500, 0.866, 0.000), c = (0.000, 0.000, 1.000). Stresses are in GPa, and positive in tension.

| Strain | xx | yy | zz | yz | xz | xy | Energy (meV/atom) | Largest shift (Å) |
| --- | --- | --- | --- | --- | --- | --- | --- | --- |
| +xx | 0.562 | 0.235 | 0.240 | 0.007 | 0.019 | 0.000 | 0.297 | 0.011 |
| −xx | −0.586 | −0.240 | −0.250 | −0.008 | −0.023 | 0.000 | 0.306 | 0.010 |
| +yy | 0.233 | 0.564 | 0.239 | −0.008 | −0.020 | 0.000 | 0.298 | 0.011 |
| −yy | −0.243 | −0.584 | −0.250 | 0.007 | 0.021 | 0.000 | 0.305 | 0.011 |
| +zz | 0.243 | 0.243 | 0.543 | 0.000 | 0.000 | 0.000 | 0.287 | 0.016 |
| −zz | −0.248 | −0.248 | −0.571 | 0.000 | 0.000 | 0.000 | 0.298 | 0.016 |
| +yz | 0.007 | −0.009 | −0.001 | 0.205 | 0.000 | −0.020 | 0.107 | 0.008 |
| −yz | −0.008 | 0.006 | −0.001 | −0.203 | 0.000 | 0.021 | 0.107 | 0.009 |
| +xz | 0.019 | −0.022 | −0.001 | −0.001 | 0.204 | 0.007 | 0.107 | 0.009 |
| −xz | −0.022 | 0.020 | −0.001 | −0.001 | −0.204 | −0.008 | 0.107 | 0.009 |
| +xy | −0.001 | −0.003 | −0.002 | −0.021 | 0.008 | 0.168 | 0.089 | 0.009 |
| −xy | 0.000 | −0.003 | −0.002 | 0.021 | −0.007 | −0.169 | 0.088 | 0.009 |

Each column of the stiffness is the difference between two such stresses over 0.012. So C₁₁ = (0.562 − (−0.586))/0.012 = 95.7 GPa. Making the matrix symmetric and giving it the relaxed structure's symmetry changes no entry by more than 0.1 GPa.

| C (GPa) | xx | yy | zz | yz | xz | xy |
| --- | --- | --- | --- | --- | --- | --- |
| xx | 95.7 | 39.6 | 40.8 | 1.3 | 3.5 | 0.0 |
| yy | 39.6 | 95.7 | 40.8 | −1.3 | −3.5 | 0.0 |
| zz | 40.8 | 40.8 | 92.8 | 0.0 | 0.0 | 0.0 |
| yz | 1.3 | −1.3 | 0.0 | 34.0 | 0.0 | −3.5 |
| xz | 3.5 | −3.5 | 0.0 | 0.0 | 34.0 | 1.3 |
| xy | 0.0 | 0.0 | 0.0 | −3.5 | 1.3 | 28.0 |

Its least eigenvalue is 26.3 GPa, so it resists every strain. Its inverse is the compliance S, and one over the sum of S's upper left nine entries is the static bulk modulus under even pressure, 58.5 GPa.

#### Grüneisen parameters

The force constants were calculated again in each of the twelve strained cells. A mode with eigenvector e and angular frequency ω then has γᵢ = −⟨e|∂D/∂εᵢ|e⟩/(2ω²) = −∂ln ω/∂εᵢ, where D is the dynamical matrix, and its volume parameter is the mean of γ along x, y and z. The optical modes at Γ are these. Each tensor is given the relaxed structure's symmetry, since a supercell can have less. Modes within 0.005 THz share their mean.

| Mode | THz | Mostly | γ xx | γ yy | γ zz | γ volume |
| --- | --- | --- | --- | --- | --- | --- |
| 4 | 1.56 | Y 70% | 1.10 | 1.10 | 3.17 | 1.79 |
| 5 | 1.64 | Y 63% | 0.45 | 0.45 | 2.92 | 1.28 |
| 6 | 1.64 | Y 63% | 0.54 | 0.54 | 2.77 | 1.29 |
| 7 | 1.90 | Y 73% | 1.86 | 1.86 | 2.26 | 1.99 |
| 8 | 2.23 | Y 66% | 1.24 | 1.24 | 0.94 | 1.14 |
| 9 | 2.26 | Y 81% | 1.77 | 1.77 | 1.73 | 1.76 |
| 10 | 2.26 | Y 81% | 1.77 | 1.77 | 1.73 | 1.76 |
| 11 | 2.45 | Y 81% | 0.77 | 0.77 | 2.33 | 1.29 |
| 12 | 2.47 | Sn 63% | 1.24 | 1.24 | 0.55 | 1.01 |
| 13 | 2.56 | Y 57% | 1.30 | 1.30 | 1.02 | 1.21 |
| 14 | 2.56 | Y 57% | 1.30 | 1.30 | 1.02 | 1.21 |
| 15 | 2.67 | Y 52% | 1.02 | 1.02 | 2.21 | 1.42 |
| 16 | 2.67 | Y 52% | 1.02 | 1.02 | 2.21 | 1.42 |
| 17 | 2.88 | Y 49% | 1.64 | 1.64 | 0.98 | 1.42 |
| 18 | 2.88 | Y 49% | 1.64 | 1.64 | 0.98 | 1.42 |
| 19 | 2.96 | Y 70% | 1.20 | 1.20 | 1.58 | 1.33 |
| 20 | 3.09 | Y 68% | 1.82 | 1.82 | 0.95 | 1.53 |
| 21 | 3.10 | Y 66% | 0.97 | 0.97 | 2.93 | 1.62 |
| 22 | 3.10 | Y 66% | 0.97 | 0.97 | 2.93 | 1.62 |
| 23 | 3.30 | Y 70% | 1.26 | 1.26 | 1.03 | 1.19 |
| 24 | 3.30 | Y 70% | 1.26 | 1.26 | 1.03 | 1.19 |
| 25 | 3.53 | Y 86% | 1.17 | 1.17 | 1.53 | 1.29 |
| 26 | 3.53 | Y 86% | 1.17 | 1.17 | 1.53 | 1.29 |
| 27 | 3.58 | Y 72% | 1.35 | 1.35 | 1.87 | 1.53 |
| 28 | 3.69 | Y 59% | 1.29 | 1.29 | 1.36 | 1.32 |
| 29 | 3.73 | Y 78% | 1.74 | 1.74 | 0.91 | 1.47 |
| 30 | 3.73 | Y 79% | 1.74 | 1.74 | 0.91 | 1.47 |
| 31 | 4.03 | Y 69% | 1.76 | 1.76 | 1.21 | 1.57 |
| 32 | 4.03 | Y 70% | 1.76 | 1.76 | 1.21 | 1.57 |
| 33 | 4.06 | Y 69% | 1.09 | 1.09 | 2.15 | 1.45 |
| 34 | 4.10 | Y 61% | 1.66 | 1.66 | 1.11 | 1.47 |
| 35 | 4.10 | Y 61% | 1.66 | 1.66 | 1.11 | 1.47 |
| 36 | 4.15 | Y 65% | 1.02 | 1.02 | 1.75 | 1.26 |
| 37 | 4.35 | Y 62% | 1.63 | 1.63 | 1.49 | 1.58 |
| 38 | 4.43 | Y 74% | 1.74 | 1.74 | 1.15 | 1.55 |
| 39 | 4.43 | Y 74% | 1.74 | 1.74 | 1.15 | 1.55 |
| 40 | 4.62 | Y 62% | 1.27 | 1.27 | 1.93 | 1.49 |
| 41 | 4.71 | Y 70% | 1.68 | 1.68 | 0.85 | 1.40 |
| 42 | 4.71 | Y 70% | 1.68 | 1.68 | 0.85 | 1.40 |
| 43 | 4.78 | Y 95% | 1.24 | 1.24 | 1.17 | 1.22 |
| 44 | 4.85 | Y 92% | 1.23 | 1.23 | 1.17 | 1.21 |
| 45 | 5.05 | Y 84% | 1.28 | 1.28 | 1.45 | 1.33 |
| 46 | 5.05 | Y 84% | 1.28 | 1.28 | 1.45 | 1.33 |
| 47 | 5.21 | Y 80% | 1.51 | 1.51 | 1.06 | 1.36 |
| 48 | 5.21 | Y 80% | 1.51 | 1.51 | 1.06 | 1.36 |
| 49 | 5.42 | Y 92% | 1.31 | 1.31 | 0.89 | 1.17 |
| 50 | 5.42 | Y 92% | 1.31 | 1.31 | 0.89 | 1.17 |
| 51 | 5.52 | Y 93% | 0.63 | 0.63 | 1.93 | 1.06 |

Over the whole mesh, with the branches numbered by frequency at each wave vector:

| Branch | Range (THz) | Mean γ | Its standard deviation | Heat capacity at 300 K (k) | Mostly |
| --- | --- | --- | --- | --- | --- |
| 1 | 0.19 to 1.43 | 1.88 | 0.40 | 0.997 | Y 69% |
| 2 | 0.19 to 1.58 | 1.40 | 0.27 | 0.997 | Y 66% |
| 3 | 0.31 to 1.74 | 1.80 | 0.29 | 0.995 | Y 69% |
| 4 | 1.51 to 1.76 | 1.58 | 0.26 | 0.994 | Y 69% |
| 5 | 1.62 to 1.85 | 1.54 | 0.22 | 0.993 | Y 69% |
| 6 | 1.68 to 2.10 | 1.43 | 0.14 | 0.993 | Y 67% |
| 7 | 1.88 to 2.11 | 1.46 | 0.17 | 0.992 | Y 71% |
| 8 | 1.99 to 2.23 | 1.36 | 0.15 | 0.991 | Y 66% |
| 9 | 2.09 to 2.26 | 1.39 | 0.17 | 0.990 | Y 66% |
| 10 | 2.17 to 2.33 | 1.39 | 0.21 | 0.989 | Y 65% |
| 11 | 2.27 to 2.45 | 1.38 | 0.19 | 0.988 | Y 64% |
| 12 | 2.33 to 2.54 | 1.36 | 0.16 | 0.987 | Y 62% |
| 13 | 2.37 to 2.59 | 1.28 | 0.16 | 0.987 | Y 58% |
| 14 | 2.44 to 2.68 | 1.30 | 0.12 | 0.986 | Y 57% |
| 15 | 2.46 to 2.75 | 1.26 | 0.12 | 0.985 | Y 54% |
| 16 | 2.53 to 2.82 | 1.28 | 0.10 | 0.984 | Y 59% |
| 17 | 2.75 to 2.90 | 1.35 | 0.09 | 0.983 | Y 58% |
| 18 | 2.83 to 2.96 | 1.39 | 0.09 | 0.982 | Y 59% |
| 19 | 2.86 to 3.03 | 1.38 | 0.08 | 0.982 | Y 54% |
| 20 | 2.97 to 3.10 | 1.40 | 0.08 | 0.981 | Y 56% |
| 21 | 3.01 to 3.16 | 1.41 | 0.08 | 0.980 | Y 62% |
| 22 | 3.09 to 3.22 | 1.42 | 0.08 | 0.979 | Y 68% |
| 23 | 3.19 to 3.30 | 1.35 | 0.08 | 0.978 | Y 71% |
| 24 | 3.24 to 3.39 | 1.35 | 0.09 | 0.977 | Y 71% |
| 25 | 3.30 to 3.53 | 1.39 | 0.09 | 0.976 | Y 71% |
| 26 | 3.37 to 3.56 | 1.36 | 0.10 | 0.975 | Y 74% |
| 27 | 3.47 to 3.60 | 1.38 | 0.08 | 0.974 | Y 74% |
| 28 | 3.53 to 3.70 | 1.39 | 0.06 | 0.973 | Y 73% |
| 29 | 3.60 to 3.74 | 1.40 | 0.06 | 0.972 | Y 74% |
| 30 | 3.67 to 3.80 | 1.45 | 0.06 | 0.971 | Y 78% |
| 31 | 3.74 to 4.00 | 1.43 | 0.09 | 0.969 | Y 73% |
| 32 | 3.84 to 4.04 | 1.42 | 0.07 | 0.968 | Y 76% |
| 33 | 3.92 to 4.11 | 1.42 | 0.07 | 0.967 | Y 72% |
| 34 | 4.01 to 4.15 | 1.48 | 0.08 | 0.965 | Y 71% |
| 35 | 4.08 to 4.19 | 1.49 | 0.07 | 0.964 | Y 70% |
| 36 | 4.14 to 4.26 | 1.47 | 0.06 | 0.963 | Y 73% |
| 37 | 4.22 to 4.36 | 1.47 | 0.05 | 0.962 | Y 72% |
| 38 | 4.31 to 4.42 | 1.45 | 0.05 | 0.960 | Y 71% |
| 39 | 4.37 to 4.49 | 1.44 | 0.05 | 0.959 | Y 72% |
| 40 | 4.47 to 4.60 | 1.47 | 0.05 | 0.957 | Y 70% |
| 41 | 4.55 to 4.73 | 1.40 | 0.05 | 0.956 | Y 74% |
| 42 | 4.60 to 4.80 | 1.40 | 0.05 | 0.954 | Y 75% |
| 43 | 4.68 to 4.87 | 1.32 | 0.04 | 0.953 | Y 76% |
| 44 | 4.82 to 5.00 | 1.29 | 0.04 | 0.950 | Y 81% |
| 45 | 4.86 to 5.06 | 1.32 | 0.04 | 0.948 | Y 82% |
| 46 | 5.03 to 5.19 | 1.28 | 0.03 | 0.946 | Y 80% |
| 47 | 5.11 to 5.26 | 1.29 | 0.04 | 0.944 | Y 83% |
| 48 | 5.23 to 5.35 | 1.31 | 0.03 | 0.943 | Y 84% |
| 49 | 5.30 to 5.43 | 1.28 | 0.04 | 0.941 | Y 88% |
| 50 | 5.39 to 5.48 | 1.27 | 0.04 | 0.939 | Y 92% |
| 51 | 5.44 to 5.58 | 1.24 | 0.04 | 0.937 | Y 93% |

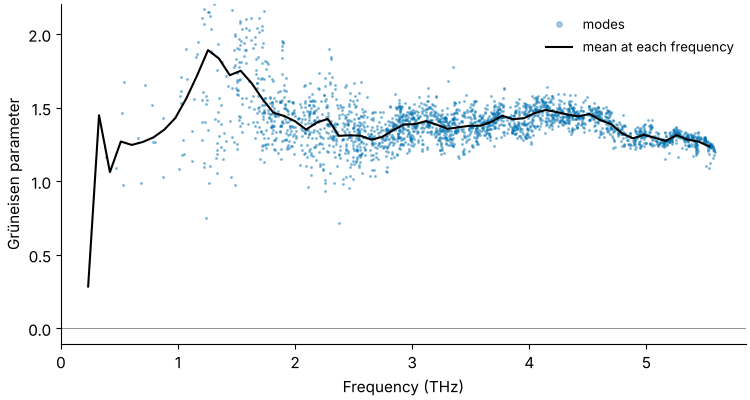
The volume Grüneisen parameters of 2,500 modes of S16 picked at random from the mesh, of which 16 lie outside the plot. A positive one softens as the crystal swells. Modes with a negative one hold 0.0% of the heat capacity at 300 K.

#### Expansion to first order

Warming at a fixed cell builds up a thermal pressure, positive in compression, whose slope with temperature is Σ c·γᵢ/V over the modes, where c is a mode's heat capacity. Letting the cell yield turns that into α = S·Σ c·γ/V. At 300 K, Cv = 2.9162 k per atom and V = 28.057 Å³ per atom, so Cv/V = 1.4350 MPa/K.

| Direction | γ, weighted by heat capacity | Thermal pressure's slope (MPa/K) | α (10⁻⁶/K) |
| --- | --- | --- | --- |
| xx | 1.345 | 1.931 | 9.81 |
| yy | 1.345 | 1.931 | 9.81 |
| zz | 1.513 | 2.172 | 14.76 |
| yz | 0.000 | 0.000 | 0.00 |
| xz | 0.000 | 0.000 | 0.00 |
| xy | 0.000 | 0.000 | 0.00 |

The first three add up to a volume coefficient of 34.4×10⁻⁶/K, and the shears are engineering strains. The tensor's principal values are 9.8, 9.8, 14.8×10⁻⁶/K. Zero-point motion alone swells the static cell by 0.29% in volume. The heat capacity at constant pressure adds T·V·α·C·α, which is 0.0426 k per atom at 300 K.

| T (K) | γ = αBV/Cv | α along a (10⁻⁶/K) | along b | along c | α volume | Volume over the static one (%) | Cp (J/(K mol of atoms)) |
| --- | --- | --- | --- | --- | --- | --- | --- |
| 30 | 1.464 | 1.33 | 1.33 | 4.63 | 7.29 | 0.296 | 4.930 |
| 40 | 1.440 | 2.67 | 2.67 | 6.75 | 12.08 | 0.306 | 8.303 |
| 50 | 1.428 | 3.96 | 3.96 | 8.46 | 16.39 | 0.320 | 11.365 |
| 75 | 1.415 | 6.35 | 6.35 | 11.21 | 23.91 | 0.371 | 16.761 |
| 100 | 1.409 | 7.70 | 7.70 | 12.63 | 28.02 | 0.437 | 19.743 |
| 125 | 1.407 | 8.46 | 8.46 | 13.41 | 30.34 | 0.510 | 21.447 |
| 150 | 1.405 | 8.93 | 8.93 | 13.88 | 31.74 | 0.588 | 22.490 |
| 200 | 1.404 | 9.43 | 9.43 | 14.38 | 33.24 | 0.751 | 23.641 |
| 250 | 1.403 | 9.68 | 9.68 | 14.63 | 33.98 | 0.919 | 24.239 |
| 300 | 1.403 | 9.81 | 9.81 | 14.76 | 34.39 | 1.090 | 24.601 |
| 350 | 1.402 | 9.90 | 9.90 | 14.85 | 34.64 | 1.263 | 24.848 |
| 400 | 1.402 | 9.95 | 9.95 | 14.90 | 34.81 | 1.436 | 25.032 |
| 450 | 1.402 | 9.99 | 9.99 | 14.94 | 34.92 | 1.611 | 25.178 |
| 500 | 1.402 | 10.02 | 10.02 | 14.96 | 35.00 | 1.785 | 25.301 |
| 600 | 1.402 | 10.05 | 10.05 | 15.00 | 35.11 | 2.136 | 25.505 |
| 700 | 1.402 | 10.08 | 10.08 | 15.02 | 35.17 | 2.487 | 25.678 |
| 800 | 1.402 | 10.09 | 10.09 | 15.04 | 35.22 | 2.839 | 25.834 |
| 900 | 1.402 | 10.10 | 10.10 | 15.04 | 35.24 | 3.192 | 25.981 |
| 1000 | 1.402 | 10.11 | 10.11 | 15.05 | 35.27 | 3.544 | 26.122 |

Under 30 K the mesh is too coarse for the few modes that count.

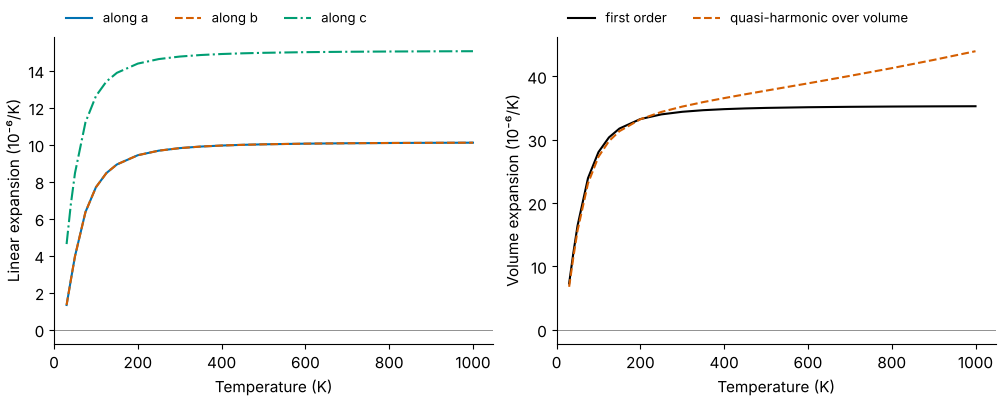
The coefficients of thermal expansion of S16, along the conventional cell's axes to first order (left) and of its volume (right). The quasi-harmonic curve ends where its least free energy leaves the volumes in the fit, or at 1,000 K.

#### The quasi-harmonic approximation over volume

At each of these volumes the cell's shape and the atoms were relaxed in the static potential, and the phonons were calculated again. Energies are in meV per atom, the static one being measured from the static minimum.

| Change (%) | Volume (Å³/atom) | Static energy | Static pressure (GPa) | Lowest mode (THz) | Mean (THz) | Phonons' free energy at 0 K | 300 K | 600 K | 900 K | In the fit |
| --- | --- | --- | --- | --- | --- | --- | --- | --- | --- | --- |
| −3.5 | 27.075 | 6.64 | 2.226 | 0.19 | 3.626 | 22.49 | −46.59 | −202.52 | −398.62 | yes |
| −2.0 | 27.496 | 2.12 | 1.228 | 0.19 | 3.557 | 22.06 | −48.09 | −205.45 | −403.00 | yes |
| −1.0 | 27.776 | 0.52 | 0.600 | 0.19 | 3.510 | 21.77 | −49.16 | −207.53 | −406.11 | yes |
| 0.0 | 28.057 | 0.00 | 0.000 | 0.18 | 3.462 | 21.48 | −50.26 | −209.68 | −409.32 | yes |
| 1.0 | 28.338 | 0.50 | −0.571 | 0.18 | 3.414 | 21.18 | −51.38 | −211.88 | −412.61 | yes |
| 2.0 | 28.618 | 1.98 | −1.116 | 0.18 | 3.368 | 20.89 | −52.48 | −214.05 | −415.85 | yes |
| 3.5 | 29.039 | 5.94 | −1.887 | 0.18 | 3.302 | 20.48 | −54.04 | −217.09 | −420.40 | yes |
| 5.0 | 29.460 | 11.85 | −2.609 | 0.18 | 3.237 | 20.08 | −55.61 | −220.18 | −425.01 | yes |
| 7.0 | 30.021 | 22.57 | −3.495 | 0.18 | 3.143 | 19.50 | −58.03 | −224.94 | −432.14 | yes |
| 9.5 | 30.722 | 40.08 | −4.487 | 0.17 | 3.029 | 18.79 | −61.09 | −230.98 | −441.16 | yes |

The static energy is fitted by a third-order Birch–Murnaghan curve, which gives the calculated pressures within 0.01 GPa, and the phonons' free energy by a parabola, which misses it at 300 K by at most 0.135 meV per atom. Their sum F is least at the equilibrium volume. There B = V·∂²F/∂V², α = (∂s/∂V)/B with s the entropy, and Cp = Cv + T·V·B·α².

| T (K) | Volume (Å³/atom) | B (GPa) | α volume (10⁻⁶/K) | The same to first order | Cp (J/(K mol of atoms)) |
| --- | --- | --- | --- | --- | --- |
| 0 | 28.1364 | 57.9 | 0.0 | 0.0 | 0.000 |
| 50 | 28.1446 | 57.8 | 15.6 | 16.4 | 11.420 |
| 75 | 28.1583 | 57.6 | 23.1 | 23.9 | 16.813 |
| 100 | 28.1765 | 57.4 | 27.3 | 28.0 | 19.785 |
| 125 | 28.1966 | 57.1 | 29.8 | 30.3 | 21.481 |
| 150 | 28.2184 | 56.9 | 31.3 | 31.7 | 22.517 |
| 200 | 28.2640 | 56.3 | 33.2 | 33.2 | 23.659 |
| 250 | 28.3115 | 55.8 | 34.4 | 34.0 | 24.254 |
| 300 | 28.3607 | 55.3 | 35.2 | 34.4 | 24.617 |
| 350 | 28.4118 | 54.8 | 35.9 | 34.6 | 24.868 |
| 400 | 28.4628 | 54.2 | 36.5 | 34.8 | 25.059 |
| 450 | 28.5157 | 53.7 | 37.1 | 34.9 | 25.215 |
| 500 | 28.5686 | 53.1 | 37.7 | 35.0 | 25.351 |
| 600 | 28.6780 | 52.0 | 38.9 | 35.1 | 25.591 |
| 700 | 28.7920 | 50.9 | 40.1 | 35.2 | 25.813 |
| 800 | 28.9087 | 49.8 | 41.3 | 35.2 | 26.032 |
| 900 | 29.0309 | 48.6 | 42.6 | 35.2 | 26.258 |
| 1000 | 29.1567 | 47.4 | 44.0 | 35.3 | 26.494 |

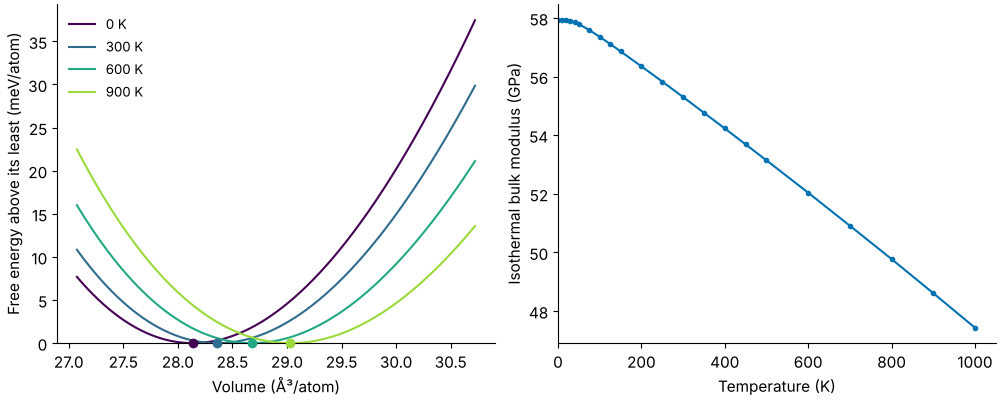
The fitted quasi-harmonic free energy of S16 against volume, each curve measured from its own lowest value, with a dot on each minimum that lies inside the range (left). The bulk modulus is the curvature at the minimum (right).

#### Error bars

The first-order calculation was repeated with a supercell of 731 atoms, a mesh of 8×8×8 and strains of ±1.0%. Its lowest mode is 0.23 THz. At 300 K the two runs give the following.

| Run | α along a (10⁻⁶/K) | along b | along c | α volume | γ = αBV/Cv | Static B (GPa) | Cp (J/(K mol of atoms)) | Entropy (J/(K mol of atoms)) |
| --- | --- | --- | --- | --- | --- | --- | --- | --- |
| Main | 9.81 | 9.81 | 14.76 | 34.39 | 1.40 | 58.53 | 24.60 | 41.81 |
| Repeated | 9.27 | 9.27 | 15.05 | 33.58 | 1.37 | 58.51 | 24.59 | 41.81 |

The fit over volume was repeated without an outer volume.

| Fit | B (GPa) | α volume (10⁻⁶/K) |
| --- | --- | --- |
| All volumes | 55.30 | 35.21 |
| Without the smallest | 55.26 | 35.15 |
| Without the largest | 55.63 | 34.97 |

The potential was tested against r²SCAN+rVV10 in a cell of 17 atoms of S16, at rest and with every atom moved at random by about 0.06 Å along each axis, one way and then the opposite way. The part of the forces that changes sign is harmonic, and the part that keeps its sign is anharmonic.

| Part | DFT's rms force (eV/Å) | The potential's over DFT's, by least squares | Rms miss |
| --- | --- | --- | --- |
| Harmonic | 0.3752 | 0.99 | 5% |
| Anharmonic | 0.0539 | 1.00 | 13% |

Scaling each set of constants to match DFT gives a further row. The expansion goes as the cubic constants over the square of the harmonic ones, γ as their plain ratio, B as the harmonic ones, and the entropy as −1.5R times their logarithm.

| Value | Source | Arithmetic | Change |
| --- | --- | --- | --- |
| Volume expansion, first order (10⁻⁶/K) | supercell, mesh and strain | 33.58 − 34.39 | −0.81 |
| Volume expansion, first order (10⁻⁶/K) | the two theories | 35.21 − 34.39 | 0.82 |
| Volume expansion, first order (10⁻⁶/K) | the potential against DFT | 34.39 × (0.99²/1.00 − 1) | −0.68 |
| Volume expansion, quasi-harmonic over volume (10⁻⁶/K) | the two theories | 34.39 − 35.21 | −0.82 |
| Volume expansion, quasi-harmonic over volume (10⁻⁶/K) | the fit's range | 34.97 − 35.21 | −0.24 |
| Volume expansion, quasi-harmonic over volume (10⁻⁶/K) | the potential against DFT | 35.21 × (0.99²/1.00 − 1) | −0.70 |
| Grüneisen parameter, αBV/Cv | supercell, mesh and strain | 1.37 − 1.40 | −0.03 |
| Grüneisen parameter, αBV/Cv | the two theories | 0.82 × 0.0408, which is BV/Cv in 10⁶ K | 0.03 |
| Grüneisen parameter, αBV/Cv | the potential against DFT | 1.40 × (0.99/1.00 − 1) | −0.01 |
| Cp (J/(K mol of atoms)) | supercell, mesh and strain | 24.59 − 24.60 | −0.01 |
| Cp (J/(K mol of atoms)) | the expansion's bar | 2 × 1.34/34.39 × 0.35, which is Cp − Cv | 0.03 |
| Vibrational entropy (J/(K mol of atoms)) | supercell, mesh and strain | 41.81 − 41.81 | 0.00 |
| Vibrational entropy (J/(K mol of atoms)) | the potential against DFT | 1.5R × ln 0.99 | −0.13 |
| Static bulk modulus (GPa) | supercell, mesh and strain | 58.51 − 58.53 | −0.02 |
| Static bulk modulus (GPa) | the potential against DFT | 58.53 × (1/0.99 − 1) | 0.59 |
| Bulk modulus, quasi-harmonic over volume (GPa) | the fit's range | 55.63 − 55.30 | 0.33 |
| Bulk modulus, quasi-harmonic over volume (GPa) | the potential against DFT | 55.30 × (1/0.99 − 1) | 0.56 |

A value's bar is the root of the sum of the squares of its changes, and at least one in the last place that is printed.

### The polymorph's values

| At 300 K | Value | Error bar | The bar covers |
| --- | --- | --- | --- |
| Volume expansion, first order (10⁻⁶/K) | 34.4 | ±1.3 | supercell, mesh and strain; the two theories; the potential against DFT |
| Volume expansion, quasi-harmonic over volume (10⁻⁶/K) | 35.2 | ±1.1 | the two theories; the fit's range; the potential against DFT |
| Grüneisen parameter, αBV/Cv | 1.40 | ±0.04 | supercell, mesh and strain; the two theories; the potential against DFT |
| Cp (J/(K mol of atoms)) | 24.60 | ±0.03 | supercell, mesh and strain; the expansion's bar |
| Vibrational entropy (J/(K mol of atoms)) | 41.81 | ±0.13 | supercell, mesh and strain; the potential against DFT |
| Static bulk modulus (GPa) | 58.5 | ±0.6 | supercell, mesh and strain; the potential against DFT |
| Bulk modulus, quasi-harmonic over volume (GPa) | 55.3 | ±0.7 | the fit's range; the potential against DFT |
| Cp (J/(g K)) | 0.260 | ±0.001 | supercell, mesh and strain; the expansion's bar |
| Debye temperature of the hot limit, from the mean square frequency (K) | 227 | not calculated | nothing |

The linear expansion of S16 at 300 K, to first order and in 10⁻⁶/K, is:

| Run | Along a | Along b | Along c | Least principal value | Middle | Greatest |
| --- | --- | --- | --- | --- | --- | --- |
| Main | 9.8 | 9.8 | 14.8 | 9.8 | 9.8 | 14.8 |
| Repeated with other settings | 9.3 | 9.3 | 15.0 | 9.3 | 9.3 | 15.0 |

No bar covers anharmonicity beyond the quasi-harmonic level or the functional's error. The test against DFT enters only as overall ratios of the forces in a fixed cell, and strains nothing, so the potential's error can be far over these bars, most of all in the bulk modulus. Values above room temperature assume that the phase survives. The electrons' heat capacity is left out.

## Thermal conductivity of the lattice of polymorph S16

The phonons here are calculated in the learned interatomic potential that was used for the structure search.

Phonons carry heat in two ways. Each mode travels as a particle until it is scattered, which gives κ = Σ c·v·v·τ/V from its heat capacity c, group velocity v and lifetime τ. Where branches lie closer together than their widths, heat also passes between them like a wave. That second part, the coherence, comes from the terms of the Green–Kubo formula that join two different branches at one wave vector, each weighted by a Lorentzian of their difference in frequency with the sum of their widths. It is negligible in simple crystals, but its share grows with temperature, and it can dominate in large or soft cells. Both need the modes' widths, and so the cubic part of the energy.

### Polymorph S16

The structure (17 atoms in the primitive cell) is at rest in the potential, and its harmonic constants come from a supercell of 1581 atoms.

#### How anharmonic it is

Six supercells were drawn at each temperature from the harmonic phonons' own distribution of displacements, with zero-point motion and without modes under 0.3 THz. The measure is the rms of the force that the harmonic constants miss, over the rms of the whole force. The test's supercell is smaller than the phonons', and has harmonic constants of its own. Perturbation theory is taken here to be rough where that passes 0.4.

| T (K) | All atoms | Zn | Y | Sn |
| --- | --- | --- | --- | --- |
| 100 | 0.120 | 0.154 | 0.110 | 0.140 |
| 300 | 0.195 | 0.179 | 0.180 | 0.235 |
| 600 | 0.290 | 0.350 | 0.271 | 0.322 |

#### Third-order force constants

Each atom of the primitive cell was moved by ±0.03 Å along each axis, together with each atom within 6.44 Å of it, in a supercell of 102 atoms. That took 26,028 supercells. From the force F on a third atom, Φ = −[F(+,+) − F(+,−) − F(−,+) + F(−,−)]/(4h²), where h is the step. The constants were kept for the 15,971 ordered sets of three atoms, the first in the primitive cell, that all lie within that range of one another. They should not depend on the order of the three, and averaging over the orders changed them by 3.88%. They should also sum to zero over any one atom, since moving the whole crystal costs nothing. The cut-off breaks that rule slightly, and restoring it changed them by 3.67%.

#### Widths

A mode decays into two others, or merges with one, at a rate given by the golden rule, and its width is that rate over 2π. The sum runs over a mesh of 441 wave vectors, of which 77 are distinct, with tetrahedra for the conservation of energy. Natural isotopes add a width that doesn't depend on temperature. Widths here are full widths in THz, and a lifetime is τ = 1/(2π × width). These are the optical modes at Γ. The rule fails for a mode that is wider than its frequency, and overstates the isotopes' width in a flat branch. Modes within 0.005 THz, as those are that symmetry makes equal, share their mean width.

| Mode | THz | Width at 100 K | 300 K | 600 K | From isotopes | Lifetime at 300 K (ps) |
| --- | --- | --- | --- | --- | --- | --- |
| 4 | 1.56 | 0.0192 | 0.0654 | 0.1325 | 0.0002 | 2.43 |
| 5 | 1.64 | 0.0114 | 0.0390 | 0.0790 | 0.0001 | 4.07 |
| 6 | 1.64 | 0.0112 | 0.0384 | 0.0778 | 0.0001 | 4.13 |
| 7 | 1.90 | 0.0126 | 0.0431 | 0.0874 | 0.0002 | 3.67 |
| 8 | 2.23 | 0.0089 | 0.0301 | 0.0609 | 0.0002 | 5.26 |
| 9 | 2.26 | 0.0135 | 0.0463 | 0.0938 | 0.0002 | 3.43 |
| 10 | 2.26 | 0.0135 | 0.0463 | 0.0938 | 0.0002 | 3.43 |
| 11 | 2.45 | 0.0135 | 0.0450 | 0.0908 | 0.0003 | 3.51 |
| 12 | 2.47 | 0.0092 | 0.0309 | 0.0625 | 0.0011 | 4.97 |
| 13 | 2.56 | 0.0140 | 0.0473 | 0.0958 | 0.0009 | 3.30 |
| 14 | 2.56 | 0.0140 | 0.0473 | 0.0958 | 0.0009 | 3.30 |
| 15 | 2.67 | 0.0120 | 0.0399 | 0.0806 | 0.0007 | 3.92 |
| 16 | 2.67 | 0.0120 | 0.0399 | 0.0806 | 0.0007 | 3.92 |
| 17 | 2.88 | 0.0138 | 0.0448 | 0.0904 | 0.0008 | 3.48 |
| 18 | 2.88 | 0.0138 | 0.0448 | 0.0904 | 0.0008 | 3.48 |
| 19 | 2.96 | 0.0112 | 0.0377 | 0.0762 | 0.0006 | 4.16 |
| 20 | 3.09 | 0.0128 | 0.0414 | 0.0834 | 0.0009 | 3.77 |
| 21 | 3.10 | 0.0122 | 0.0389 | 0.0784 | 0.0008 | 4.00 |
| 22 | 3.10 | 0.0122 | 0.0389 | 0.0784 | 0.0008 | 4.00 |
| 23 | 3.30 | 0.0127 | 0.0393 | 0.0789 | 0.0005 | 4.00 |
| 24 | 3.30 | 0.0127 | 0.0393 | 0.0789 | 0.0005 | 4.00 |
| 25 | 3.53 | 0.0153 | 0.0459 | 0.0918 | 0.0003 | 3.45 |
| 26 | 3.53 | 0.0153 | 0.0459 | 0.0918 | 0.0003 | 3.45 |
| 27 | 3.58 | 0.0120 | 0.0359 | 0.0717 | 0.0009 | 4.33 |
| 28 | 3.69 | 0.0226 | 0.0666 | 0.1331 | 0.0006 | 2.37 |
| 29 | 3.73 | 0.0143 | 0.0426 | 0.0851 | 0.0004 | 3.70 |
| 30 | 3.73 | 0.0143 | 0.0426 | 0.0851 | 0.0004 | 3.70 |
| 31 | 4.03 | 0.0199 | 0.0570 | 0.1134 | 0.0006 | 2.76 |
| 32 | 4.03 | 0.0199 | 0.0570 | 0.1134 | 0.0006 | 2.76 |
| 33 | 4.06 | 0.0170 | 0.0489 | 0.0974 | 0.0013 | 3.17 |
| 34 | 4.10 | 0.0213 | 0.0607 | 0.1208 | 0.0007 | 2.59 |
| 35 | 4.10 | 0.0213 | 0.0607 | 0.1208 | 0.0007 | 2.59 |
| 36 | 4.15 | 0.0182 | 0.0517 | 0.1030 | 0.0017 | 2.98 |
| 37 | 4.35 | 0.0195 | 0.0549 | 0.1091 | 0.0018 | 2.81 |
| 38 | 4.43 | 0.0220 | 0.0616 | 0.1224 | 0.0010 | 2.54 |
| 39 | 4.43 | 0.0220 | 0.0616 | 0.1224 | 0.0010 | 2.54 |
| 40 | 4.62 | 0.0222 | 0.0618 | 0.1226 | 0.0014 | 2.52 |
| 41 | 4.71 | 0.0211 | 0.0586 | 0.1163 | 0.0016 | 2.64 |
| 42 | 4.71 | 0.0211 | 0.0586 | 0.1163 | 0.0016 | 2.64 |
| 43 | 4.78 | 0.0194 | 0.0537 | 0.1065 | 0.0001 | 2.96 |
| 44 | 4.85 | 0.0250 | 0.0691 | 0.1370 | 0.0000 | 2.30 |
| 45 | 5.05 | 0.0230 | 0.0630 | 0.1248 | 0.0001 | 2.52 |
| 46 | 5.05 | 0.0230 | 0.0630 | 0.1248 | 0.0001 | 2.52 |
| 47 | 5.21 | 0.0227 | 0.0618 | 0.1225 | 0.0049 | 2.39 |
| 48 | 5.21 | 0.0227 | 0.0618 | 0.1225 | 0.0049 | 2.39 |
| 49 | 5.42 | 0.0282 | 0.0762 | 0.1509 | 0.0008 | 2.06 |
| 50 | 5.42 | 0.0282 | 0.0762 | 0.1509 | 0.0008 | 2.06 |
| 51 | 5.52 | 0.0272 | 0.0735 | 0.1454 | 0.0002 | 2.16 |

Over the whole mesh at 300 K, with the branches numbered by frequency and the means weighted by heat capacity:

| Branch | Mean THz | Heat capacity (kJ/(m³ K)) | Mean speed (km/s) | Mean width (THz) | Particle conductivity (mW/(m K)) |
| --- | --- | --- | --- | --- | --- |
| 1 | 1.12 | 28.8 | 1.117 | 0.0320 | 166.5 |
| 2 | 1.24 | 28.8 | 1.375 | 0.0285 | 219.6 |
| 3 | 1.52 | 28.7 | 0.890 | 0.0372 | 181.5 |
| 4 | 1.67 | 28.8 | 0.470 | 0.0407 | 11.2 |
| 5 | 1.76 | 28.8 | 0.438 | 0.0406 | 9.2 |
| 6 | 1.86 | 28.7 | 0.456 | 0.0401 | 9.9 |
| 7 | 1.96 | 28.7 | 0.381 | 0.0397 | 7.8 |
| 8 | 2.08 | 28.7 | 0.460 | 0.0369 | 13.4 |
| 9 | 2.16 | 28.7 | 0.367 | 0.0389 | 6.7 |
| 10 | 2.26 | 28.6 | 0.391 | 0.0404 | 7.4 |
| 11 | 2.35 | 28.6 | 0.392 | 0.0397 | 7.7 |
| 12 | 2.44 | 28.6 | 0.372 | 0.0397 | 6.2 |
| 13 | 2.52 | 28.6 | 0.334 | 0.0379 | 5.4 |
| 14 | 2.58 | 28.5 | 0.398 | 0.0381 | 7.9 |
| 15 | 2.65 | 28.5 | 0.427 | 0.0371 | 8.8 |
| 16 | 2.75 | 28.5 | 0.405 | 0.0364 | 8.6 |
| 17 | 2.83 | 28.5 | 0.353 | 0.0395 | 6.0 |
| 18 | 2.90 | 28.4 | 0.268 | 0.0403 | 3.1 |
| 19 | 2.96 | 28.4 | 0.290 | 0.0396 | 4.0 |
| 20 | 3.03 | 28.4 | 0.290 | 0.0404 | 3.7 |
| 21 | 3.10 | 28.4 | 0.292 | 0.0413 | 3.6 |
| 22 | 3.17 | 28.3 | 0.232 | 0.0424 | 2.3 |
| 23 | 3.25 | 28.3 | 0.250 | 0.0421 | 2.7 |
| 24 | 3.32 | 28.3 | 0.317 | 0.0427 | 4.5 |
| 25 | 3.38 | 28.2 | 0.373 | 0.0450 | 5.6 |
| 26 | 3.46 | 28.2 | 0.337 | 0.0479 | 4.4 |
| 27 | 3.53 | 28.2 | 0.297 | 0.0480 | 3.5 |
| 28 | 3.61 | 28.2 | 0.357 | 0.0514 | 4.2 |
| 29 | 3.68 | 28.1 | 0.308 | 0.0513 | 3.4 |
| 30 | 3.74 | 28.1 | 0.295 | 0.0519 | 3.2 |
| 31 | 3.85 | 28.0 | 0.415 | 0.0512 | 6.3 |
| 32 | 3.92 | 28.0 | 0.367 | 0.0526 | 4.4 |
| 33 | 4.00 | 28.0 | 0.352 | 0.0528 | 4.3 |
| 34 | 4.07 | 27.9 | 0.295 | 0.0596 | 2.6 |
| 35 | 4.13 | 27.9 | 0.299 | 0.0613 | 2.6 |
| 36 | 4.20 | 27.9 | 0.286 | 0.0617 | 2.3 |
| 37 | 4.28 | 27.8 | 0.329 | 0.0622 | 3.0 |
| 38 | 4.36 | 27.8 | 0.279 | 0.0582 | 2.4 |
| 39 | 4.43 | 27.8 | 0.257 | 0.0601 | 1.9 |
| 40 | 4.54 | 27.7 | 0.244 | 0.0552 | 2.0 |
| 41 | 4.62 | 27.7 | 0.301 | 0.0608 | 2.6 |
| 42 | 4.69 | 27.6 | 0.287 | 0.0630 | 2.3 |
| 43 | 4.79 | 27.6 | 0.344 | 0.0620 | 3.5 |
| 44 | 4.92 | 27.5 | 0.379 | 0.0588 | 4.5 |
| 45 | 5.00 | 27.4 | 0.346 | 0.0652 | 3.4 |
| 46 | 5.12 | 27.4 | 0.363 | 0.0670 | 3.4 |
| 47 | 5.21 | 27.3 | 0.276 | 0.0721 | 2.1 |
| 48 | 5.28 | 27.3 | 0.255 | 0.0751 | 1.6 |
| 49 | 5.36 | 27.2 | 0.207 | 0.0767 | 1.0 |
| 50 | 5.43 | 27.2 | 0.159 | 0.0793 | 0.6 |
| 51 | 5.53 | 27.1 | 0.202 | 0.0759 | 0.9 |

The heat capacity comes to 1.43 MJ/(m³ K), and the last column to 0.790 W/(m K). The mean mode moves at 0.38 km/s and has a width of 0.050 THz, against a mean spacing between branches of 5.58/51 = 0.11 THz. Weighted by the particle conductivity, the median speed is 1.98 km/s, the median lifetime 8.8 ps and the median mean free path 18 nm.

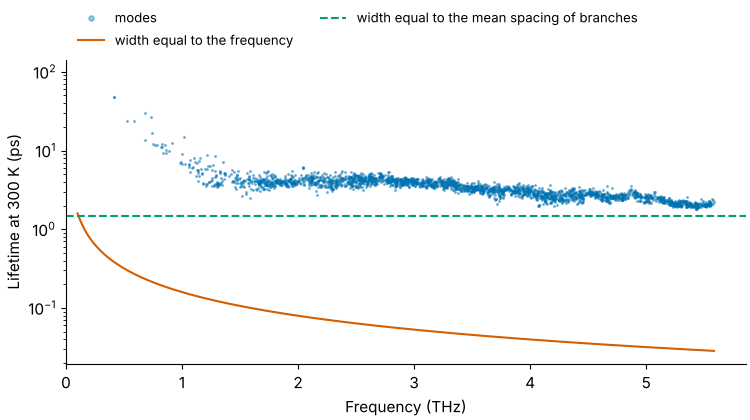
The lifetimes at 300 K of 2,500 modes of S16, picked at random from the mesh's distinct wave vectors. Modes below the dashed line overlap their neighbours, as do some above it where branches crowd. Below the solid line a mode would hardly oscillate, and none of those drawn lies there.

#### The conductivity

Conductivities are in W/(m K). x, y and z are the Cartesian axes in which the conventional cell's unit vectors are a = (1.000, 0.000, 0.000), b = (−0.500, 0.866, 0.000), c = (0.000, 0.000, 1.000).

| T (K) | xx | yy | zz | yz | xz | xy | Mean as particles | Mean between branches | Mean in total | Width ÷ frequency, capped at 100%, mean by heat capacity |
| --- | --- | --- | --- | --- | --- | --- | --- | --- | --- | --- |
| 50 | 5.905 | 5.905 | 6.803 | 0.000 | 0.000 | 0.000 | 6.175 | 0.029 | 6.204 | 0.2% |
| 100 | 2.481 | 2.481 | 2.804 | 0.000 | 0.000 | 0.000 | 2.499 | 0.090 | 2.589 | 0.5% |
| 150 | 1.674 | 1.674 | 1.875 | 0.000 | 0.000 | 0.000 | 1.608 | 0.133 | 1.741 | 0.8% |
| 200 | 1.308 | 1.308 | 1.454 | 0.000 | 0.000 | 0.000 | 1.193 | 0.163 | 1.357 | 1.0% |
| 300 | 0.963 | 0.963 | 1.057 | 0.000 | 0.000 | 0.000 | 0.790 | 0.204 | 0.994 | 1.5% |
| 400 | 0.799 | 0.799 | 0.866 | 0.000 | 0.000 | 0.000 | 0.591 | 0.230 | 0.822 | 2.0% |
| 500 | 0.703 | 0.703 | 0.754 | 0.000 | 0.000 | 0.000 | 0.473 | 0.248 | 0.720 | 2.5% |
| 600 | 0.640 | 0.640 | 0.681 | 0.000 | 0.000 | 0.000 | 0.394 | 0.260 | 0.654 | 3.0% |
| 750 | 0.578 | 0.578 | 0.607 | 0.000 | 0.000 | 0.000 | 0.315 | 0.272 | 0.587 | 3.8% |
| 900 | 0.535 | 0.535 | 0.558 | 0.000 | 0.000 | 0.000 | 0.262 | 0.280 | 0.543 | 4.6% |

At 300 K the principal values are 0.963, 0.963 and 1.06, and the terms between branches give 21% of the mean. From 300 to 600 K the mean goes as T to the power −0.61, where particles with a classical heat capacity would give −1. The value at 50 K hangs on few modes, and is the least sure.

With the heat capacity C, the mean conductivity gives the diffusivity κ/C, which sets how fast a change of temperature spreads, and the effusivity √(κC), which sets how much heat a surface takes up.

| T (K) | κ (W/(m K)) | C (MJ/(m³ K)) | Diffusivity (mm²/s) | Effusivity (W √s/(m² K)) |
| --- | --- | --- | --- | --- |
| 100 | 2.59 | 1.16 | 2.22 | 1740 |
| 300 | 0.994 | 1.43 | 0.693 | 1190 |
| 600 | 0.654 | 1.47 | 0.446 | 980 |

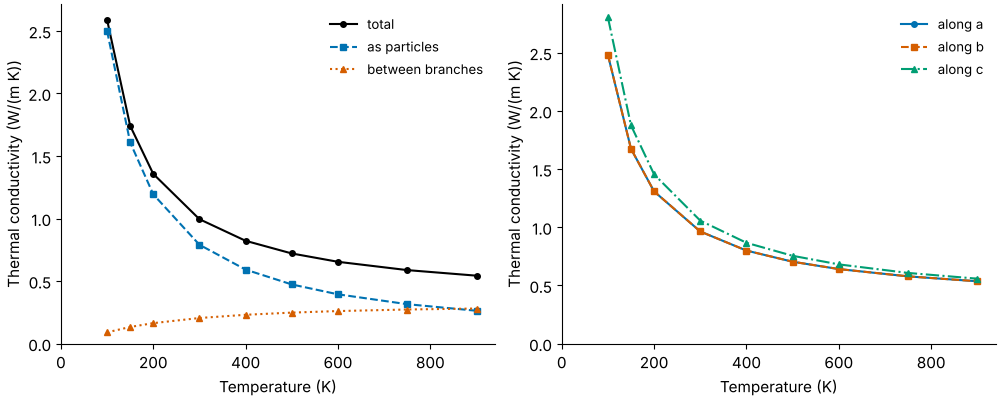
The lattice's thermal conductivity of S16, from the first run (on a mesh, with Lorentzian lines), as the mean over directions with its two parts (left), and in total along the conventional cell's axes (right).

#### Which phonons carry it

| Frequency (THz) | Particle conductivity at 300 K (mW/(m K)) |
| --- | --- |
| 0.00 to 0.28 | 0.0 |
| 0.28 to 0.56 | 104.8 |
| 0.56 to 0.84 | 179.8 |
| 0.84 to 1.12 | 158.3 |
| 1.12 to 1.40 | 95.0 |
| 1.40 to 1.68 | 36.7 |
| 1.68 to 1.95 | 27.3 |
| 1.95 to 2.23 | 27.2 |
| 2.23 to 2.51 | 21.5 |
| 2.51 to 2.79 | 27.9 |
| 2.79 to 3.07 | 16.4 |
| 3.07 to 3.35 | 13.9 |
| 3.35 to 3.63 | 16.3 |
| 3.63 to 3.91 | 14.9 |
| 3.91 to 4.19 | 13.0 |
| 4.19 to 4.47 | 8.9 |
| 4.47 to 4.75 | 7.4 |
| 4.75 to 5.03 | 10.2 |
| 5.03 to 5.30 | 7.6 |
| 5.30 to 5.58 | 2.8 |

| Mean free path up to (nm) | Share of the particle conductivity |
| --- | --- |
| 0.48 | 0.4% |
| 0.96 | 3.9% |
| 1.9 | 16.3% |
| 3.9 | 27.2% |
| 7.7 | 34.8% |
| 15 | 47.2% |
| 31 | 63.7% |
| 62 | 80.7% |

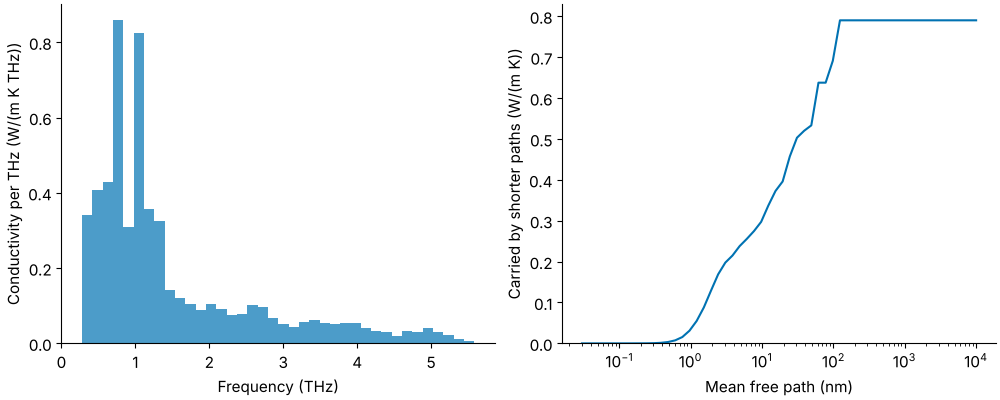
Which phonons of S16 carry the particle part of the conductivity at 300 K, by frequency (left) and accumulated over mean free path (right). Half of it comes from under 1.0 THz, and half from paths shorter than 18 nm.

Walls a distance L apart add a rate of about v/L to each mode. This is the mean conductivity with them, taking the terms between branches as unchanged, beside that of an isotopically pure crystal.

| T (K) | Large crystal | L = 10 nm | L = 30 nm | L = 100 nm | L = 1,000 nm | No isotopes |
| --- | --- | --- | --- | --- | --- | --- |
| 100 | 2.59 | 0.679 | 1.06 | 1.55 | 2.33 | 2.62 |
| 300 | 0.994 | 0.547 | 0.687 | 0.830 | 0.969 | 0.998 |
| 600 | 0.654 | 0.476 | 0.545 | 0.604 | 0.647 | 0.655 |

#### Convergence

At 300 K, as means over directions in W/(m K):

| Run | Wave vectors | Range of the constants (Å) | As particles | Between branches | Total |
| --- | --- | --- | --- | --- | --- |
| Main | 441 | 6.44 | 0.790 | 0.204 | 0.994 |
| Coarser mesh | 150 | 6.44 | 0.709 | 0.209 | 0.918 |
| Coarser mesh and shorter range | 150 | 5.23 | 0.770 | 0.205 | 0.976 |

The bar below also uses the test against r²SCAN+rVV10 that was made for the thermal expansion, in which the potential's harmonic forces were 0.99 times DFT's, and its anharmonic ones 1.00 times.

The runs' differences give an error bar on the mean at 300 K. Where the finer mesh gives more, what a mesh misses is taken to go as its spacing. The particle part goes as the harmonic constants to the power 3.5, over the square of the cubic ones, and the coherence roughly as the root of the harmonic ones. Scaling each set to match DFT's forces gives the last two rows.

| Source | Arithmetic | Change (W/(m K)) |
| --- | --- | --- |
| Mesh, carried on to an endless one | (0.994 − 0.918)/(∛(441/150) − 1) | 0.176 |
| Range of the constants | 0.976 − 0.918 | 0.058 |
| The potential against DFT, in the particle part | 0.790 × (1.00²/0.99^3.5 − 1) | 0.028 |
| The potential against DFT, in the coherence | 0.204 × (1/√0.99 − 1) | 0.001 |

The root of the sum of their squares is 0.187 W/(m K).

A finite mesh misses the longest sound waves, and relaxation times treat collisions that keep the crystal momentum as if they resisted the flow. Both tend to make the value too low, and leaving out four-phonon scattering and defects makes it too high.

### The polymorph's values

At 300 K the mean is 0.99 ± 0.19 W/(m K). That bar is the mean's alone, and covers the mesh and the range of the third-order constants, and the potential's difference from DFT. It doesn't cover the harmonic supercell's size, four-phonon scattering, the shift of frequencies with temperature or defects, which may matter more.

At 300 K S16 conducts 0.963, 0.963 and 1.06 W/(m K) along its conventional axes a, b and c. Half of its particle part comes from mean free paths under 18 nm, and grains of 30 nm would bring the mean down to 0.687 W/(m K).

This is the lattice's part alone. If it is a metal, as in the DFT that relaxed it, the electrons carry heat too and scatter the phonons, and both are left out. The values are for a perfect crystal, and assume that the phase survives at each temperature.



## Inelastic neutron scattering of polymorph S16

The phonons here are calculated in the learned interatomic potential that was used for the structure search.

A neutron that creates a phonon loses that phonon's energy, so the scattering at each momentum transfer Q maps the spectrum. For one mode of angular frequency ω and eigenvector e, the strength is |Σ b·exp(−Q·U·Q/2)·(Q·e)/√m|²·(n + 1)·ħ/(2ω). Σ runs over the primitive cell's N atoms, b is the natural element's coherent scattering length in pymatgen's table, U the atom's mean square displacement, m its mass and n the mode's occupation. The dynamical matrix is taken at Q with the atoms' positions in its phases, so e already holds the phase factor through which the atoms interfere. S(Q, E) is the sum of the strengths in an energy bin, averaged over the directions of Q, and divided by N and by the bin's width. Modes under 0.1 THz are left out.

### Polymorph S16

The phonons are the learned potential's, from a supercell of 1581 atoms. In each of 40 shells of Q, 0.25 1/Å thick, 100 vectors were drawn at random. The table gives S(Q, E) in thousandths of fm² per meV and atom, averaged over ranges of Q in 1/Å. Empty rows are skipped. Below the optical modes the scattering comes from few of the vectors, and is the least sure. Warming fills the low modes, but its thermal factor also weakens every one-phonon line, so the warm spectrum can lie under the cold one at high energies.

| Energy (meV) | 20 K, Q 0 to 2 | 20 K, Q 2 to 4 | 20 K, Q 4 to 6 | 20 K, Q 6 to 8 | 20 K, Q 8 to 10 | 300 K, Q 2 to 10 |
| --- | --- | --- | --- | --- | --- | --- |
| 0.0 to 0.6 | 0.0 | 0.0 | 123.2 | 0.0 | 0.0 | 310.5 |
| 0.6 to 1.2 | 0.0 | 16.8 | 19.0 | 17.8 | 67.4 | 208.3 |
| 1.2 to 1.8 | 0.1 | 20.8 | 16.5 | 41.8 | 27.7 | 189.9 |
| 1.8 to 2.4 | 0.1 | 3.7 | 27.1 | 71.7 | 128.5 | 301.6 |
| 2.4 to 3.0 | 0.2 | 7.8 | 32.0 | 44.9 | 77.6 | 204.0 |
| 3.0 to 3.6 | 0.4 | 16.7 | 32.3 | 69.8 | 168.2 | 302.5 |
| 3.6 to 4.2 | 0.4 | 18.2 | 47.1 | 85.7 | 154.6 | 303.0 |
| 4.2 to 4.8 | 1.0 | 26.3 | 66.0 | 121.7 | 187.0 | 356.9 |
| 4.8 to 5.4 | 1.9 | 50.9 | 106.0 | 196.7 | 364.2 | 567.4 |
| 5.4 to 6.0 | 2.2 | 30.1 | 101.2 | 171.9 | 230.8 | 401.7 |
| 6.0 to 6.6 | 3.0 | 48.9 | 131.4 | 250.7 | 423.3 | 576.0 |
| 6.6 to 7.2 | 5.1 | 75.8 | 211.0 | 363.6 | 536.9 | 755.7 |
| 7.2 to 7.8 | 5.1 | 77.2 | 203.5 | 359.5 | 603.5 | 739.5 |
| 7.8 to 8.4 | 4.4 | 59.8 | 147.4 | 292.5 | 427.4 | 519.2 |
| 8.4 to 9.0 | 5.1 | 68.4 | 179.5 | 323.5 | 497.0 | 569.3 |
| 9.0 to 9.6 | 4.9 | 59.9 | 162.2 | 288.8 | 457.0 | 487.7 |
| 9.6 to 10.2 | 5.2 | 55.8 | 151.7 | 280.5 | 437.7 | 446.2 |
| 10.2 to 10.8 | 6.5 | 65.5 | 190.4 | 319.5 | 512.1 | 503.2 |
| 10.8 to 11.4 | 5.1 | 44.8 | 118.6 | 225.6 | 325.2 | 317.2 |
| 11.4 to 12.0 | 6.7 | 60.7 | 158.7 | 304.2 | 458.2 | 417.3 |
| 12.0 to 12.6 | 6.8 | 57.9 | 155.7 | 293.5 | 443.4 | 389.4 |
| 12.6 to 13.2 | 7.2 | 59.0 | 145.4 | 273.7 | 429.5 | 360.3 |
| 13.2 to 13.8 | 7.3 | 52.6 | 136.4 | 263.9 | 401.1 | 329.3 |
| 13.8 to 14.4 | 7.0 | 46.2 | 125.2 | 237.6 | 373.1 | 291.8 |
| 14.4 to 15.0 | 8.2 | 53.3 | 132.3 | 255.2 | 408.3 | 307.0 |
| 15.0 to 15.6 | 8.8 | 51.0 | 135.5 | 268.8 | 399.9 | 299.8 |
| 15.6 to 16.2 | 6.2 | 34.4 | 89.7 | 168.6 | 258.1 | 188.7 |
| 16.2 to 16.8 | 7.7 | 44.3 | 115.1 | 220.1 | 348.6 | 240.8 |
| 16.8 to 17.4 | 8.7 | 45.9 | 128.6 | 231.2 | 354.6 | 246.8 |
| 17.4 to 18.0 | 6.9 | 36.2 | 91.5 | 167.4 | 270.1 | 180.0 |
| 18.0 to 18.6 | 6.2 | 33.5 | 87.0 | 162.9 | 252.1 | 168.0 |
| 18.6 to 19.2 | 6.6 | 32.5 | 92.3 | 168.0 | 255.5 | 168.5 |
| 19.2 to 19.8 | 6.5 | 31.6 | 75.1 | 154.6 | 256.2 | 154.9 |
| 19.8 to 20.4 | 5.2 | 28.0 | 71.3 | 128.9 | 191.1 | 127.5 |
| 20.4 to 21.0 | 4.9 | 26.3 | 70.0 | 124.5 | 176.2 | 118.9 |
| 21.0 to 21.6 | 6.6 | 30.6 | 85.6 | 148.0 | 240.2 | 145.7 |
| 21.6 to 22.2 | 7.1 | 33.0 | 85.5 | 155.0 | 231.2 | 144.7 |
| 22.2 to 22.8 | 6.9 | 33.1 | 82.9 | 162.0 | 244.1 | 148.0 |
| 22.8 to 23.4 | 2.2 | 11.0 | 28.0 | 55.0 | 80.3 | 49.4 |

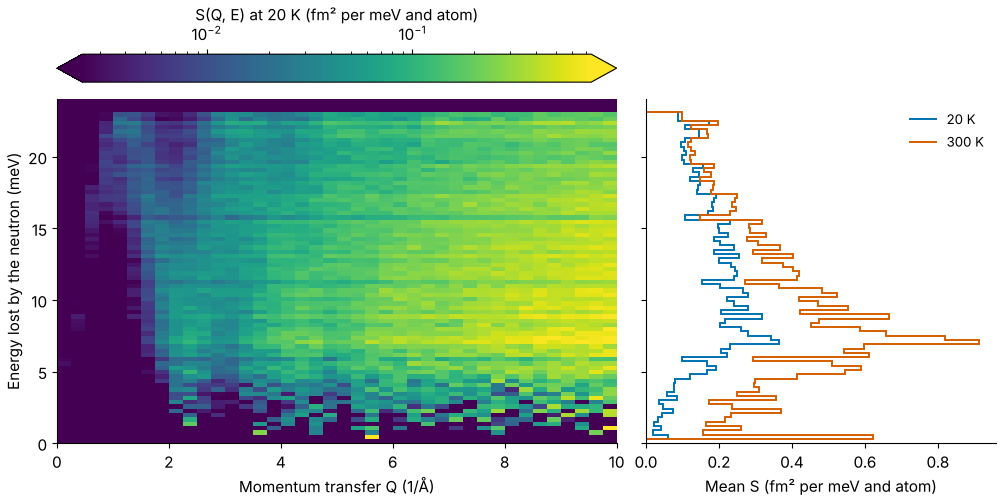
The coherent one-phonon scattering by a powder of S16 at 20 K (left, on a logarithmic scale), and its mean over Q from 2 to 10 1/Å at two temperatures (right). The speckle comes from sampling 100 vectors in each shell of Q.

These are the peaks of the mean spectrum at 20 K. A peak is a bin, 0.30 meV wide, that stands over three combined standard errors above the dip between it and any higher one. The search starts after the first bin that lies wholly above 0.1 THz, and at most the ten highest are listed.

| Energy (meV) | THz | S (fm² per meV and atom) | Standard error of S over ten batches of directions |
| --- | --- | --- | --- |
| 7.1 | 1.71 | 0.3636 | ±0.0113 |
| 8.9 | 2.14 | 0.3165 | ±0.0059 |
| 9.5 | 2.29 | 0.2796 | ±0.0050 |
| 10.4 | 2.50 | 0.2792 | ±0.0061 |
| 11.9 | 2.87 | 0.2492 | ±0.0047 |
| 13.1 | 3.16 | 0.2549 | ±0.0062 |
| 13.7 | 3.30 | 0.2400 | ±0.0054 |
| 14.6 | 3.52 | 0.2258 | ±0.0066 |
| 15.5 | 3.74 | 0.2292 | ±0.0051 |
| 17.3 | 4.17 | 0.1925 | ±0.0039 |

### Limits

The bars cover the sampling alone. Incoherent scattering, absorption, scattering by several phonons and the modes' widths are left out, as is which Q and E an instrument can reach.

## Powder patterns and thermal motion of polymorph S16

DFT here is VASP in r²SCAN+rVV10.

The phonons here are calculated in the learned interatomic potential that was used for the structure search.

A powder pattern is how a laboratory would recognise the phase. The lines' places follow from the cell by Bragg's law, λ = 2d sin θ, and their strengths from the structure factor F = Σ f·exp(−2π² g·U·g)·exp(2πi g·r), summed over the atoms. Here g is the reciprocal vector of length 1/d, r an atom's place, U its tensor of mean square displacements, and f its scattering strength. For X-rays f starts at the atomic number and falls with sin θ/λ, and for neutrons it's a fixed length, which doesn't grow with the atomic number. Both come from standard tables for neutral, natural atoms. The wavelength is set to λ = 1.5406 Å (copper Kα₁) throughout.

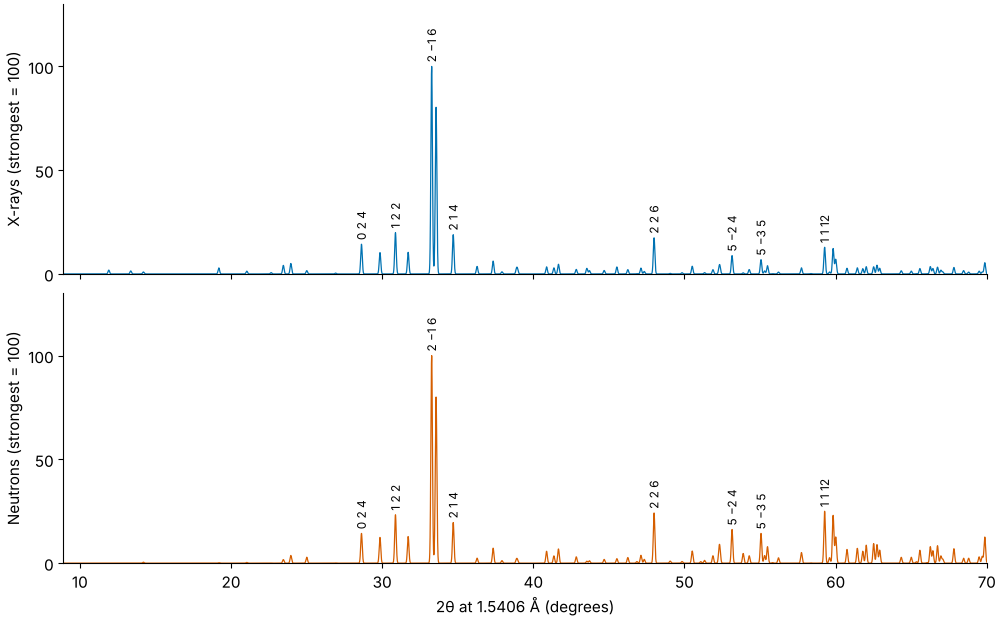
The calculated powder pattern of S16, for X-rays (top) and neutrons (bottom). Lines are given a full width of 0.12°, and some strong peaks are labelled, in the conventional cell of S16, by the reflection that adds the most at their top.

### Polymorph S16

DFT's static cell, in R3, has a = 9.212, b = 9.212 and c = 19.765 Å, with α = 90.0°, β = 90.0° and γ = 120.0°. The thermal strain comes from the learned potential's phonons in twelve strained cells. To first order it is the elastic compliance times Σ E·γ/V, where E is a mode's energy with its zero-point part, γ its Grüneisen tensor and V the volume. At 300 K that gives 0.31%, 0.31% and 0.46% along a, b and c. The cell then has a = 9.241, b = 9.241 and c = 19.856 Å, with α = 90.0°, β = 90.0° and γ = 120.0°, which is 1.1% larger in volume. The fractional coordinates are left as DFT's.

#### Thermal motion

An atom of mass m has U = Σ E·e·e*/(m·ω²), averaged over the mesh's wave vectors and summed over the branches, where E is a mode's energy with its zero-point part and e the atom's part of its eigenvector. These come from the learned potential's harmonic phonons, on a mesh of 10×10×10. A finite mesh misses a little of the longest waves' motion. At 300 K the distinct sites have the following, in Å², with B = 8π²U for the mean.

| Element and Wyckoff letter | x | y | z | Least U | Middle | Greatest | Mean U | B |
| --- | --- | --- | --- | --- | --- | --- | --- | --- |
| Zn a | 0.0000 | 0.0000 | 0.8142 | 0.0118 | 0.0118 | 0.0165 | 0.0133 | 1.05 |
| Y b | 0.2830 | 0.9508 | 0.5131 | 0.0079 | 0.0097 | 0.0165 | 0.0113 | 0.90 |
| Y b | 0.2514 | 0.2470 | 0.2476 | 0.0069 | 0.0075 | 0.0131 | 0.0092 | 0.72 |
| Y a | 0.0000 | 0.0000 | 0.4224 | 0.0077 | 0.0077 | 0.0130 | 0.0095 | 0.75 |
| Y a | 0.0000 | 0.0000 | 0.6261 | 0.0095 | 0.0095 | 0.0183 | 0.0125 | 0.98 |
| Y a | 0.0000 | 0.0000 | 0.9668 | 0.0096 | 0.0096 | 0.0109 | 0.0100 | 0.79 |
| Y b | 0.3713 | 0.3792 | 0.4067 | 0.0077 | 0.0088 | 0.0136 | 0.0100 | 0.79 |
| Sn b | 0.6985 | 0.7042 | 0.3426 | 0.0081 | 0.0095 | 0.0105 | 0.0094 | 0.74 |
| Sn a | 0.0000 | 0.0000 | 0.1403 | 0.0085 | 0.0097 | 0.0097 | 0.0093 | 0.73 |

| T (K) | Mean U of Zn | Mean U of Y | Mean U of Sn |
| --- | --- | --- | --- |
| 0 | 0.0025 | 0.0019 | 0.0016 |
| 100 | 0.0050 | 0.0038 | 0.0034 |
| 200 | 0.0091 | 0.0070 | 0.0063 |
| 300 | 0.0133 | 0.0103 | 0.0093 |
| 400 | 0.0176 | 0.0136 | 0.0124 |
| 600 | 0.0263 | 0.0204 | 0.0185 |
| 900 | 0.0394 | 0.0305 | 0.0277 |

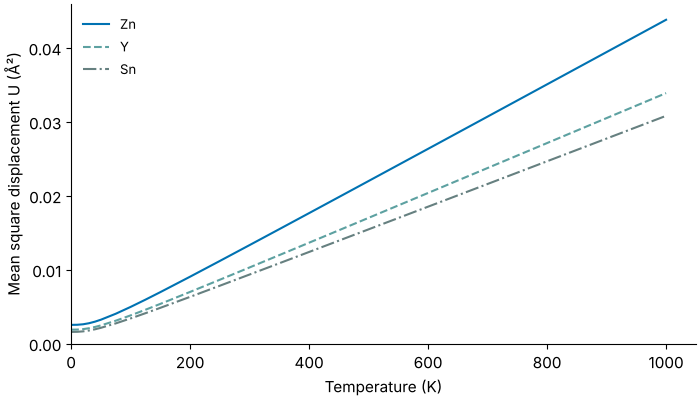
The harmonic mean square displacement along one direction in S16, averaged over directions and over each element's atoms. What remains at 0 K is zero-point motion.

#### The strongest X-ray line, worked through

For 2 −1 6, d = 2.6905 Å, so 2θ = 33.27° and sin θ/λ = 0.1858 per Å. Each element's sum is over its atoms in the calculated cell of 17, and holds their phases and thermal factors.

| Element | f (electrons) | Sum, real part | Imaginary part |
| --- | --- | --- | --- |
| Zn | 24.79 | 0.722 | −0.633 |
| Y | 31.25 | 0.480 | −9.434 |
| Sn | 41.14 | 0.059 | −3.564 |

Adding f times each sum gives |F| = 458.5 electrons. The line's strength is |F|² times the number of equivalent reflections, 6, times the Lorentz and polarisation factor (1 + cos²2θ)/(sin²θ·cos θ) = 21.6. Neutrons have the same form without the factor 1 + cos²2θ.

#### Lines

From 2θ = 3.1° to 70°, 104 distinct reflections reach 1% of the strongest for X-rays or for neutrons. Reflections that overlap are listed apart.

| h k l | d (Å) | 2θ (°) | Equivalents | X-ray F (electrons) | X-ray strength (strongest = 100) | Neutron F (fm) | Neutron strength (strongest = 100) |
| --- | --- | --- | --- | --- | --- | --- | --- |
| 1 0 1 | 7.4227 | 11.91 | 6 | 22.1 | 2.0 | 0.9 | 0.1 |
| 0 0 3 | 6.6188 | 13.37 | 2 | 38.2 | 1.5 | 0.6 | 0.0 |
| 0 1 2 | 6.2307 | 14.20 | 6 | 19.0 | 1.0 | 3.0 | 0.5 |
| 1 1 0 | 4.6205 | 19.19 | 6 | 45.2 | 3.1 | 3.0 | 0.3 |
| 1 0 4 | 4.2185 | 21.04 | 6 | 33.7 | 1.4 | 3.9 | 0.4 |
| 1 1 3 | 3.7887 | 23.46 | 6 | 39.1 | 1.5 | 6.4 | 0.8 |
| 2 −1 3 | 3.7887 | 23.46 | 6 | 53.5 | 2.9 | 7.2 | 1.0 |
| 2 0 2 | 3.7114 | 23.96 | 6 | 74.9 | 5.4 | 14.4 | 3.9 |
| 0 1 5 | 3.5574 | 25.01 | 6 | 44.1 | 1.7 | 13.2 | 3.0 |
| 0 2 4 | 3.1154 | 28.63 | 6 | 152.4 | 15.3 | 33.6 | 15.2 |
| 2 1 1 | 2.9903 | 29.86 | 6 | 132.7 | 10.6 | 31.0 | 12.0 |
| 3 −1 1 | 2.9903 | 29.86 | 6 | 25.2 | 0.4 | 9.7 | 1.2 |
| 1 2 2 | 2.8935 | 30.88 | 6 | 183.5 | 18.8 | 40.9 | 19.5 |
| 3 −2 2 | 2.8935 | 30.88 | 6 | 64.9 | 2.4 | 21.1 | 5.2 |
| 2 0 5 | 2.8187 | 31.72 | 6 | 145.0 | 11.1 | 35.0 | 13.6 |
| 1 1 6 | 2.6905 | 33.27 | 6 | 117.4 | 6.6 | 24.4 | 6.0 |
| 2 −1 6 | 2.6905 | 33.27 | 6 | 458.5 | 100.0 | 99.2 | 100.0 |
| 1 0 7 | 2.6736 | 33.49 | 6 | 73.4 | 2.5 | 17.6 | 3.1 |
| 3 0 0 | 2.6676 | 33.57 | 6 | 426.2 | 84.8 | 91.6 | 83.9 |
| 2 1 4 | 2.5831 | 34.70 | 6 | 203.3 | 17.9 | 43.9 | 18.1 |
| 3 −1 4 | 2.5831 | 34.70 | 6 | 71.1 | 2.2 | 16.8 | 2.7 |
| 0 3 3 | 2.4742 | 36.28 | 6 | 71.1 | 2.0 | 12.2 | 1.3 |
| 3 0 3 | 2.4742 | 36.28 | 6 | 69.0 | 1.9 | 12.1 | 1.3 |
| 1 2 5 | 2.4063 | 37.34 | 6 | 133.3 | 6.6 | 30.2 | 7.5 |
| 0 1 8 | 2.3706 | 37.92 | 6 | 55.4 | 1.1 | 12.7 | 1.3 |
| 0 2 7 | 2.3141 | 38.89 | 6 | 83.3 | 2.3 | 15.4 | 1.8 |
| 2 2 0 | 2.3102 | 38.95 | 6 | 77.6 | 2.0 | 12.8 | 1.2 |
| 1 3 1 | 2.2059 | 40.88 | 6 | 75.4 | 1.7 | 13.2 | 1.2 |
| 4 −3 1 | 2.2059 | 40.88 | 6 | 77.6 | 1.8 | 23.5 | 3.9 |
| 2 2 3 | 2.1812 | 41.36 | 6 | 97.0 | 2.8 | 19.4 | 2.6 |
| 4 −2 3 | 2.1812 | 41.36 | 6 | 34.2 | 0.3 | 12.8 | 1.1 |
| 3 1 2 | 2.1661 | 41.66 | 6 | 112.1 | 3.6 | 26.7 | 4.8 |
| 4 −1 2 | 2.1661 | 41.66 | 6 | 67.7 | 1.3 | 19.0 | 2.4 |
| 2 0 8 | 2.1092 | 42.84 | 6 | 92.3 | 2.3 | 22.4 | 3.2 |
| 0 3 6 | 2.0769 | 43.54 | 6 | 74.9 | 1.5 | 9.3 | 0.5 |
| 3 0 6 | 2.0769 | 43.54 | 6 | 72.6 | 1.4 | 8.5 | 0.5 |
| 3 −1 7 | 2.0691 | 43.71 | 6 | 64.9 | 1.1 | 11.8 | 0.9 |
| 1 3 4 | 2.0263 | 44.69 | 6 | 63.0 | 1.0 | 15.8 | 1.5 |
| 2 −1 9 | 1.9909 | 45.52 | 6 | 73.8 | 1.3 | 13.8 | 1.1 |
| 4 0 1 | 1.9907 | 45.53 | 6 | 79.6 | 1.5 | 14.0 | 1.1 |
| 0 4 2 | 1.9613 | 46.25 | 6 | 98.2 | 2.2 | 22.5 | 2.9 |
| 1 0 10 | 1.9272 | 47.12 | 6 | 116.9 | 3.0 | 27.1 | 4.0 |
| 3 −2 8 | 1.9188 | 47.34 | 6 | 76.0 | 1.3 | 16.4 | 1.5 |
| 2 2 6 | 1.8943 | 47.99 | 6 | 295.4 | 18.4 | 69.6 | 25.6 |
| 4 0 4 | 1.8557 | 49.05 | 6 | 37.7 | 0.3 | 14.3 | 1.0 |
| 5 −3 2 | 1.8054 | 50.51 | 6 | 144.8 | 3.9 | 33.7 | 5.5 |
| 0 2 10 | 1.7787 | 51.33 | 6 | 61.9 | 0.7 | 17.3 | 1.4 |
| 0 1 11 | 1.7609 | 51.88 | 6 | 111.3 | 2.2 | 28.5 | 3.8 |
| 1 3 7 | 1.7481 | 52.29 | 6 | 92.1 | 1.5 | 29.5 | 4.0 |
| 4 −3 7 | 1.7481 | 52.29 | 6 | 79.7 | 1.1 | 21.9 | 2.2 |
| 1 4 0 | 1.7464 | 52.35 | 6 | 96.5 | 1.6 | 24.0 | 2.6 |
| 4 1 0 | 1.7464 | 52.35 | 6 | 89.5 | 1.4 | 22.3 | 2.3 |
| 3 2 4 | 1.7220 | 53.15 | 6 | 51.8 | 0.4 | 17.5 | 1.4 |
| 5 −2 4 | 1.7220 | 53.15 | 6 | 231.9 | 9.0 | 59.6 | 15.8 |
| 0 3 9 | 1.7001 | 53.88 | 6 | 43.0 | 0.3 | 24.2 | 2.5 |
| 3 0 9 | 1.7001 | 53.88 | 6 | 40.6 | 0.3 | 23.4 | 2.4 |
| 5 −1 3 | 1.6886 | 54.28 | 6 | 86.8 | 1.2 | 17.5 | 1.3 |
| 5 −4 3 | 1.6886 | 54.28 | 6 | 80.9 | 1.0 | 15.4 | 1.0 |
| 2 3 5 | 1.6665 | 55.06 | 6 | 61.7 | 0.6 | 21.7 | 2.0 |
| 5 −3 5 | 1.6665 | 55.06 | 6 | 209.4 | 6.8 | 56.0 | 13.2 |
| 2 1 10 | 1.6599 | 55.30 | 6 | 89.8 | 1.2 | 27.3 | 3.1 |
| 0 0 12 | 1.6547 | 55.49 | 2 | 211.4 | 2.3 | 55.0 | 4.2 |
| 3 1 8 | 1.6545 | 55.49 | 6 | 94.8 | 1.4 | 28.4 | 3.4 |
| 4 0 7 | 1.6350 | 56.22 | 6 | 80.7 | 1.0 | 25.9 | 2.7 |
| 2 2 9 | 1.5956 | 57.73 | 6 | 78.4 | 0.9 | 18.5 | 1.3 |
| 4 −2 9 | 1.5956 | 57.73 | 6 | 86.7 | 1.0 | 16.7 | 1.1 |
| 0 5 1 | 1.5954 | 57.74 | 6 | 94.9 | 1.2 | 27.6 | 3.0 |
| 1 1 12 | 1.5578 | 59.27 | 6 | 285.3 | 10.6 | 75.3 | 21.3 |
| 0 4 8 | 1.5577 | 59.28 | 6 | 130.4 | 2.2 | 35.9 | 4.8 |
| 1 2 11 | 1.5501 | 59.60 | 6 | 87.7 | 1.0 | 26.7 | 2.7 |
| 5 −1 6 | 1.5445 | 59.83 | 6 | 220.7 | 6.2 | 56.2 | 11.7 |
| 5 −4 6 | 1.5445 | 59.83 | 6 | 217.9 | 6.1 | 55.4 | 11.4 |
| 3 2 7 | 1.5413 | 59.97 | 6 | 131.9 | 2.2 | 30.4 | 3.4 |
| 3 3 0 | 1.5402 | 60.02 | 6 | 210.9 | 5.6 | 53.9 | 10.7 |
| 0 5 4 | 1.5234 | 60.75 | 6 | 153.3 | 2.9 | 44.0 | 7.0 |
| 2 4 1 | 1.5080 | 61.43 | 6 | 155.3 | 2.9 | 45.7 | 7.4 |
| 3 3 3 | 1.5001 | 61.80 | 6 | 103.4 | 1.3 | 27.9 | 2.7 |
| 6 −3 3 | 1.5001 | 61.80 | 6 | 103.2 | 1.3 | 29.1 | 3.0 |
| 4 2 2 | 1.4952 | 62.02 | 6 | 165.5 | 3.2 | 47.8 | 8.0 |
| 6 −2 2 | 1.4952 | 62.02 | 6 | 65.1 | 0.5 | 18.2 | 1.2 |
| 5 0 5 | 1.4845 | 62.51 | 6 | 177.9 | 3.7 | 53.6 | 10.0 |
| 1 3 10 | 1.4799 | 62.73 | 6 | 102.6 | 1.2 | 24.3 | 2.0 |
| 4 −3 10 | 1.4799 | 62.73 | 6 | 168.7 | 3.3 | 46.5 | 7.4 |
| 2 3 8 | 1.4761 | 62.91 | 6 | 152.0 | 2.6 | 40.8 | 5.7 |
| 2 4 4 | 1.4468 | 64.34 | 6 | 108.0 | 1.3 | 25.4 | 2.1 |
| 5 1 1 | 1.4336 | 65.00 | 6 | 110.4 | 1.3 | 30.3 | 3.0 |
| 1 5 2 | 1.4225 | 65.57 | 6 | 160.6 | 2.7 | 43.0 | 6.0 |
| 4 0 10 | 1.4094 | 66.26 | 6 | 192.2 | 3.8 | 51.3 | 8.4 |
| 0 3 12 | 1.4062 | 66.43 | 6 | 117.3 | 1.4 | 31.6 | 3.2 |
| 3 0 12 | 1.4062 | 66.43 | 6 | 117.1 | 1.4 | 31.6 | 3.2 |
| 4 −1 11 | 1.4005 | 66.74 | 6 | 179.4 | 3.2 | 52.3 | 8.6 |
| 3 3 6 | 1.3964 | 66.96 | 6 | 106.0 | 1.1 | 27.2 | 2.3 |
| 6 −3 6 | 1.3964 | 66.96 | 6 | 84.1 | 0.7 | 18.9 | 1.1 |
| 0 5 7 | 1.3940 | 67.09 | 6 | 100.5 | 1.0 | 25.0 | 2.0 |
| 5 1 4 | 1.3807 | 67.82 | 6 | 176.3 | 3.0 | 45.8 | 6.5 |
| 1 4 9 | 1.3693 | 68.46 | 6 | 91.6 | 0.8 | 19.2 | 1.1 |
| 4 1 9 | 1.3693 | 68.46 | 6 | 89.6 | 0.8 | 18.7 | 1.1 |
| 3 −1 13 | 1.3634 | 68.80 | 6 | 61.0 | 0.4 | 22.4 | 1.5 |
| 1 5 5 | 1.3516 | 69.49 | 6 | 120.0 | 1.3 | 32.4 | 3.1 |
| 3 2 10 | 1.3480 | 69.70 | 6 | 81.1 | 0.6 | 24.5 | 1.8 |
| 5 −2 10 | 1.3480 | 69.70 | 6 | 65.0 | 0.4 | 23.5 | 1.6 |
| 2 2 12 | 1.3452 | 69.87 | 6 | 101.1 | 0.9 | 20.7 | 1.3 |
| 4 −2 12 | 1.3452 | 69.87 | 6 | 203.2 | 3.8 | 56.2 | 9.4 |
| 5 0 8 | 1.3451 | 69.87 | 6 | 108.4 | 1.1 | 30.1 | 2.7 |

### Limits

Texture, absorption, anomalous scattering and diffuse scattering are left out.

## Local structure and the atoms' vibrations of polymorph S16

The phonons here are calculated in the learned interatomic potential that was used for the structure search.

Total scattering and X-ray absorption fine structure see distances between atoms, blurred by vibration. Neighbours tend to move together, so the blur is less than their separate motions would give. For two atoms joined by the unit vector d, the mean square relative displacement is σ² = d·U₁·d + d·U₂·d − 2⟨(d·u₁)(d·u₂)⟩, where U is an atom's own mean square displacement and the last term is summed over all the phonons with their phases.

### Polymorph S16

The phonons are the learned potential's, from a supercell of 1581 atoms and a mesh of 10×10×10 wave vectors. Distances are those of its static structure, with no thermal expansion.

#### Near contacts

Each row is a set of contacts that symmetry makes equal, in the first shell of its two elements. Two elements are listed if their shortest distance is within 1.25 times the larger of their nearest-neighbour distances. A shell ends at the widest gap in their distances that begins within 1.35 times the shortest. σ² is in Å². The last column is the share of the two atoms' separate motion at 300 K that their moving together removes.

| Pair | Length (Å) | In the primitive cell | σ² at 20 K | σ² at 100 K | σ² at 200 K | σ² at 300 K | σ² at 450 K | σ² at 600 K | Correlation |
| --- | --- | --- | --- | --- | --- | --- | --- | --- | --- |
| Y–Zn | 2.951 | 3 | 0.0030 | 0.0040 | 0.0065 | 0.0093 | 0.0136 | 0.0180 | 57% |
| Y–Zn | 3.008 | 1 | 0.0033 | 0.0047 | 0.0079 | 0.0114 | 0.0167 | 0.0222 | 58% |
| Y–Zn | 3.200 | 3 | 0.0040 | 0.0066 | 0.0117 | 0.0171 | 0.0254 | 0.0337 | 31% |
| Y–Y | 3.344 | 3 | 0.0026 | 0.0036 | 0.0060 | 0.0086 | 0.0126 | 0.0167 | 43% |
| Y–Y | 3.346 | 3 | 0.0026 | 0.0036 | 0.0060 | 0.0086 | 0.0127 | 0.0168 | 43% |
| Y–Y | 3.367 | 3 | 0.0027 | 0.0037 | 0.0063 | 0.0090 | 0.0133 | 0.0176 | 50% |
| Y–Y | 3.385 | 3 | 0.0027 | 0.0038 | 0.0064 | 0.0093 | 0.0136 | 0.0181 | 45% |
| Y–Y | 3.432 | 3 | 0.0027 | 0.0039 | 0.0065 | 0.0093 | 0.0137 | 0.0182 | 45% |
| Y–Y | 3.472 | 3 | 0.0028 | 0.0041 | 0.0070 | 0.0102 | 0.0150 | 0.0199 | 43% |
| Y–Y | 3.490 | 3 | 0.0028 | 0.0040 | 0.0068 | 0.0098 | 0.0144 | 0.0191 | 41% |
| Y–Y | 3.588 | 3 | 0.0032 | 0.0052 | 0.0092 | 0.0134 | 0.0198 | 0.0263 | 39% |
| Y–Y | 3.603 | 3 | 0.0032 | 0.0049 | 0.0086 | 0.0126 | 0.0186 | 0.0247 | 38% |
| Y–Y | 3.613 | 3 | 0.0031 | 0.0047 | 0.0081 | 0.0118 | 0.0175 | 0.0232 | 37% |
| Y–Y | 3.623 | 3 | 0.0035 | 0.0058 | 0.0104 | 0.0152 | 0.0226 | 0.0300 | 40% |
| Y–Y | 3.640 | 3 | 0.0031 | 0.0049 | 0.0086 | 0.0125 | 0.0185 | 0.0246 | 33% |
| Y–Y | 3.646 | 3 | 0.0034 | 0.0056 | 0.0100 | 0.0146 | 0.0217 | 0.0288 | 40% |
| Y–Y | 3.650 | 3 | 0.0036 | 0.0059 | 0.0105 | 0.0154 | 0.0228 | 0.0303 | 45% |
| Y–Y | 3.746 | 3 | 0.0037 | 0.0066 | 0.0119 | 0.0174 | 0.0259 | 0.0344 | 24% |
| Y–Y | 3.958 | 3 | 0.0037 | 0.0067 | 0.0120 | 0.0177 | 0.0263 | 0.0349 | 21% |
| Y–Y | 4.070 | 3 | 0.0038 | 0.0069 | 0.0126 | 0.0185 | 0.0275 | 0.0365 | 17% |
| Y–Y | 4.076 | 3 | 0.0040 | 0.0074 | 0.0134 | 0.0198 | 0.0294 | 0.0391 | 22% |
| Y–Y | 4.086 | 1 | 0.0048 | 0.0103 | 0.0192 | 0.0285 | 0.0425 | 0.0565 | 9% |
| Y–Sn | 3.110 | 3 | 0.0023 | 0.0031 | 0.0051 | 0.0074 | 0.0109 | 0.0144 | 58% |
| Y–Sn | 3.161 | 3 | 0.0025 | 0.0034 | 0.0057 | 0.0083 | 0.0122 | 0.0162 | 52% |
| Y–Sn | 3.162 | 3 | 0.0024 | 0.0034 | 0.0056 | 0.0081 | 0.0119 | 0.0158 | 52% |
| Y–Sn | 3.162 | 3 | 0.0025 | 0.0036 | 0.0061 | 0.0088 | 0.0130 | 0.0173 | 55% |
| Y–Sn | 3.189 | 3 | 0.0027 | 0.0039 | 0.0067 | 0.0097 | 0.0143 | 0.0190 | 53% |
| Y–Sn | 3.230 | 3 | 0.0026 | 0.0038 | 0.0064 | 0.0093 | 0.0137 | 0.0182 | 47% |
| Y–Sn | 3.305 | 3 | 0.0029 | 0.0046 | 0.0081 | 0.0119 | 0.0176 | 0.0233 | 42% |
| Y–Sn | 3.305 | 3 | 0.0029 | 0.0045 | 0.0078 | 0.0114 | 0.0169 | 0.0224 | 44% |
| Y–Sn | 3.346 | 3 | 0.0031 | 0.0053 | 0.0094 | 0.0138 | 0.0204 | 0.0271 | 31% |
| Y–Sn | 3.348 | 3 | 0.0030 | 0.0047 | 0.0084 | 0.0122 | 0.0181 | 0.0241 | 37% |
| Y–Sn | 3.358 | 3 | 0.0033 | 0.0058 | 0.0106 | 0.0155 | 0.0230 | 0.0306 | 30% |
| Y–Sn | 3.447 | 1 | 0.0032 | 0.0056 | 0.0102 | 0.0149 | 0.0221 | 0.0294 | 23% |
| Y–Sn | 3.464 | 3 | 0.0035 | 0.0066 | 0.0120 | 0.0176 | 0.0262 | 0.0349 | 18% |
| Y–Sn | 3.568 | 3 | 0.0038 | 0.0075 | 0.0138 | 0.0204 | 0.0304 | 0.0404 | 11% |

Where a shell is narrow, a measurement sees its thermal σ² and the static variance of its lengths added together. By kind, and split at any gap of over 0.2 Å, these are:

| Pair | Contacts in the primitive cell | Mean length (Å) | Static variance (Å²) | Thermal σ² at 20 K (Å²) | At 300 K | Range of lengths (Å) | Range of σ² at 300 K |
| --- | --- | --- | --- | --- | --- | --- | --- |
| Y–Zn | 7 | 3.066 | 0.0138 | 0.0035 | 0.0129 | 2.951 to 3.200 | 0.0093 to 0.0171 |
| Y–Y from 3.34 Å | 45 | 3.530 | 0.0161 | 0.0030 | 0.0118 | 3.344 to 3.746 | 0.0086 to 0.0174 |
| Y–Y from 3.96 Å | 10 | 4.040 | 0.0029 | 0.0039 | 0.0196 | 3.958 to 4.086 | 0.0177 to 0.0285 |
| Y–Sn | 40 | 3.289 | 0.0167 | 0.0029 | 0.0120 | 3.110 to 3.568 | 0.0074 to 0.0204 |

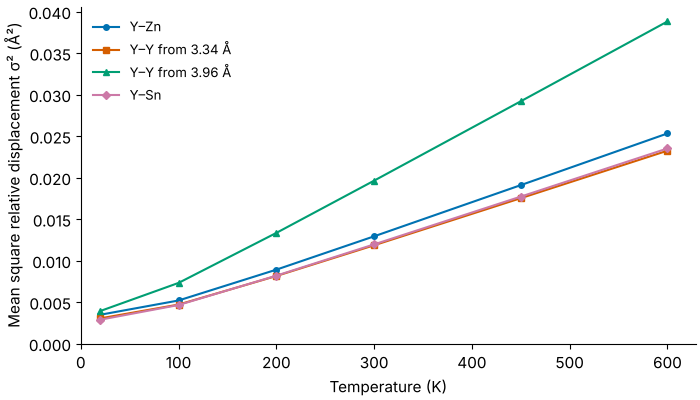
The mean σ² of each kind of near contact in S16. A stiff bond has a small value that rises slowly.

#### Pair distribution

Every pair within 13.5 Å adds a Gaussian of variance σ² at its distance. With ρᵢⱼ(r) the pairs of two elements per Å and per atom, each counted from both of its atoms, ρ the atoms per Å³ and w an element's weight, G(r) = Σ wᵢ·wⱼ·ρᵢⱼ(r)/(⟨w⟩²·r) − 4πr·ρ. Here ρ = 1/28.057. For X-rays w is taken as the atomic number, and for neutrons it is the natural element's scattering length in pymatgen's table. At 300 K, in 1/Å²:

| r (Å) | X-rays | neutrons |
| --- | --- | --- |
| 1.20 | −0.54 | −0.54 |
| 1.30 | −0.58 | −0.58 |
| 1.40 | −0.63 | −0.63 |
| 1.50 | −0.67 | −0.67 |
| 1.60 | −0.72 | −0.72 |
| 1.70 | −0.76 | −0.76 |
| 1.80 | −0.81 | −0.81 |
| 1.90 | −0.85 | −0.85 |
| 2.00 | −0.90 | −0.90 |
| 2.10 | −0.94 | −0.94 |
| 2.20 | −0.99 | −0.99 |
| 2.30 | −1.03 | −1.03 |
| 2.40 | −1.07 | −1.07 |
| 2.50 | −1.12 | −1.12 |
| 2.60 | −1.16 | −1.16 |
| 2.70 | −1.20 | −1.19 |
| 2.80 | −1.13 | −1.10 |
| 2.90 | −0.84 | −0.78 |
| 3.00 | −0.05 | −0.13 |
| 3.10 | 1.86 | 1.34 |
| 3.20 | 3.40 | 2.70 |
| 3.30 | 3.97 | 3.69 |
| 3.40 | 3.82 | 4.01 |
| 3.50 | 2.76 | 3.20 |
| 3.60 | 1.85 | 2.41 |
| 3.70 | 0.72 | 1.19 |
| 3.80 | −0.40 | −0.12 |
| 3.90 | −0.77 | −0.58 |
| 4.00 | −0.61 | −0.49 |
| 4.10 | −0.49 | −0.53 |
| 4.20 | −0.79 | −0.94 |
| 4.30 | −1.31 | −1.43 |
| 4.40 | −1.61 | −1.69 |
| 4.50 | −1.68 | −1.74 |
| 4.60 | −1.58 | −1.67 |
| 4.70 | −1.22 | −1.39 |
| 4.80 | −0.76 | −0.98 |
| 4.90 | −0.62 | −0.71 |
| 5.00 | −0.82 | −0.72 |
| 5.10 | −1.04 | −0.89 |
| 5.20 | −1.03 | −0.92 |
| 5.30 | −0.69 | −0.70 |
| 5.40 | −0.26 | −0.42 |
| 5.50 | 0.08 | −0.16 |
| 5.60 | 0.48 | 0.34 |
| 5.70 | 1.10 | 1.21 |
| 5.80 | 1.79 | 2.14 |
| 5.90 | 2.16 | 2.51 |
| 6.00 | 1.91 | 2.04 |
| 6.10 | 1.31 | 1.17 |
| 6.20 | 0.92 | 0.57 |
| 6.30 | 0.98 | 0.52 |
| 6.40 | 1.20 | 0.83 |
| 6.50 | 1.49 | 1.37 |
| 6.60 | 1.42 | 1.61 |
| 6.70 | 0.54 | 0.88 |
| 6.80 | −0.63 | −0.39 |
| 6.90 | −1.49 | −1.41 |
| 7.00 | −1.89 | −1.82 |
| 7.10 | −1.82 | −1.69 |
| 7.20 | −1.50 | −1.32 |
| 7.30 | −1.38 | −1.19 |
| 7.40 | −1.58 | −1.43 |
| 7.50 | −1.73 | −1.65 |
| 7.60 | −1.62 | −1.60 |
| 7.70 | −1.32 | −1.37 |
| 7.80 | −0.84 | −0.96 |
| 7.90 | −0.18 | −0.24 |
| 8.00 | 0.52 | 0.60 |

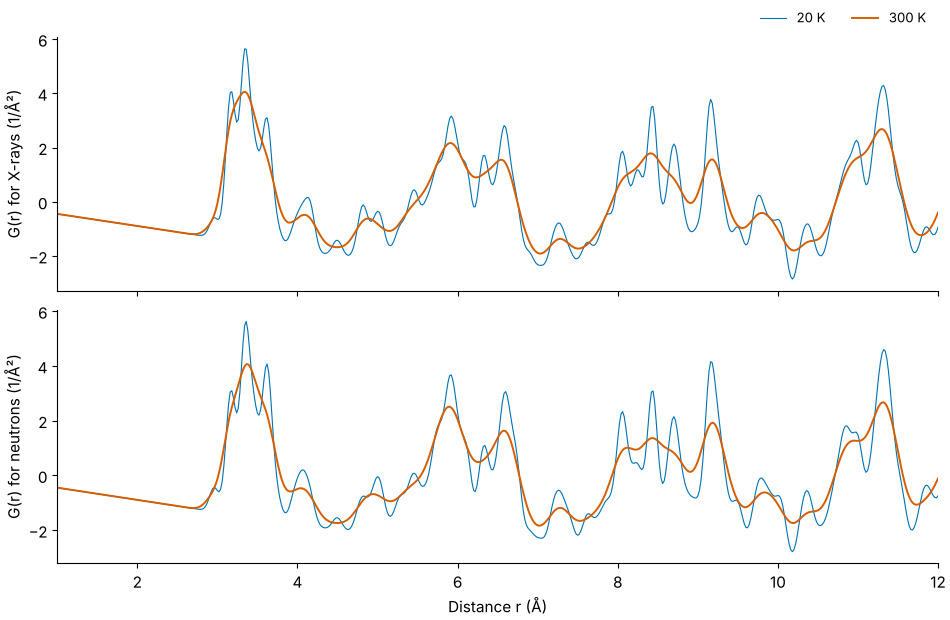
The reduced pair distribution function of S16 at 20 and 300 K, weighted for X-rays and for neutrons. The peaks' widths come from harmonic vibration alone, with no instrument's blur.

#### Kinetic energies and isotopes

An atom's kinetic energy K is half of its share of every mode's energy, and its mean force constant is its mass times its mean square angular frequency. K exceeds the classical 3kT/2 by an amount that, when hot, goes as the force constant over the mass, so among one element's sites the stiffest draws the heavy isotopes most. Modes too soft to count elsewhere are given their classical energy here. For a nominal isotope one unit heavier than the element's mean mass m, whether or not it has one, ln β = (K/kT − 3/2)/(m + 1), to first order in the mass. For the first site below at 300 K that is (39.948/25.852 − 1.5)/(65.38 + 1) = 0.68×10⁻³. Between two phases at equilibrium the difference of their 1000 ln β is the vibrational part of the fractionation, per thousand. In the heaviest elements the nucleus's size matters more.

| Element | Atoms | Nearest neighbour (Å) | K at 20 K (meV) | K at 300 K | K at 600 K | Force constant (N/m) | 1000 ln β at 300 K | At 600 K |
| --- | --- | --- | --- | --- | --- | --- | --- | --- |
| Zn | 1 | 2.951 | 11.131 | 39.948 | 78.144 | 61 | 0.68 | 0.17 |
| Y | 3 | 2.951 | 10.686 | 39.875 | 78.108 | 78 | 0.47 | 0.12 |
| Y | 3 | 3.110 | 11.968 | 40.119 | 78.231 | 95 | 0.58 | 0.15 |
| Y | 1 | 3.162 | 11.987 | 40.134 | 78.239 | 96 | 0.58 | 0.15 |
| Y | 1 | 3.305 | 9.842 | 39.685 | 78.012 | 64 | 0.39 | 0.10 |
| Y | 1 | 3.008 | 10.622 | 39.818 | 78.079 | 74 | 0.45 | 0.11 |
| Y | 3 | 3.189 | 10.998 | 39.908 | 78.124 | 80 | 0.49 | 0.12 |
| Sn | 3 | 3.161 | 9.598 | 39.638 | 77.988 | 81 | 0.28 | 0.07 |
| Sn | 1 | 3.110 | 10.043 | 39.730 | 78.035 | 90 | 0.31 | 0.08 |

### Limits

The motion is harmonic, so the peaks are symmetric. These values have no error bar of their own.
